# Simulated properties of Na3LiGa2Cu3Ag3I12, polymorph S123 (part 3 of 3)

The nominal charges in Na3LiGa2Cu3Ag3I12 are Na +1, Li +1, Ga +1, Cu +1, Ag +1 and I -1. A structure search gave the polymorphs and their orderings their names. “The learned potential” is the interatomic potential of that search. PET-MAD and PET-OMat are open learned potentials, and are named wherever they're used. These logs supplement a report on the compound, whose other calculations supply the inputs that aren't derived here.

S123, an ordered state, as relaxed in r²SCAN+rVV10 with no U, in fractional coordinates:
P1; a 6.273, b 8.703, c 26.272, α 90.0, β 93.3, γ 90.0
Na 0.727 0.004 0.295
Na 0.682 0.002 0.117
Na 0.208 0.754 0.216
Na 0.727 0.504 0.295
Na 0.682 0.504 0.117
Na 0.207 0.254 0.216
Li 0.224 0.758 0.386
Li 0.220 0.258 0.386
Ga 0.723 0.002 0.920
Ga 0.393 0.752 0.905
Ga 0.723 0.503 0.920
Ga 0.394 0.252 0.908
Cu 0.590 0.753 0.787
Cu 0.548 0.753 0.620
Cu 0.043 0.003 0.539
Cu 0.592 0.253 0.787
Cu 0.549 0.253 0.620
Cu 0.042 0.503 0.539
Ag 0.088 0.003 0.709
Ag 0.743 0.003 0.461
Ag 0.209 0.753 0.050
Ag 0.088 0.503 0.709
Ag 0.743 0.504 0.461
Ag 0.130 0.253 0.049
I 0.809 0.753 0.547
I 0.149 0.003 0.970
I 0.321 0.003 0.619
I 0.372 0.003 0.796
I 0.795 0.753 0.703
I 0.908 0.753 0.855
I 0.672 0.753 0.030
I 0.273 0.007 0.460
I 0.185 0.003 0.127
I 0.230 0.004 0.303
I 0.705 0.753 0.208
I 0.751 0.754 0.383
I 0.809 0.253 0.546
I 0.149 0.503 0.970
I 0.321 0.503 0.619
I 0.372 0.503 0.796
I 0.795 0.253 0.703
I 0.908 0.253 0.856
I 0.656 0.253 0.031
I 0.273 0.507 0.461
I 0.185 0.503 0.127
I 0.229 0.504 0.303
I 0.706 0.254 0.208
I 0.751 0.254 0.383
Na has 6 I at 3.13–3.24 Å; Li has 6 I at 2.92–3.34 Å; Ga has 3 or 7 I at 2.91–3.66 Å (uncounted ones from 3.65); Cu has 4 I at 2.59–2.64 Å; Ag has 4 or 6 I at 2.82–3.38 Å.
By those neighbours, the Na polyhedra share corners and edges with one another and form sheets; the Li polyhedra share corners and edges with one another and form sheets; the Ga polyhedra share corners and edges with one another and form sheets; the Cu polyhedra share corners with one another and form sheets; the Ag polyhedra share corners and edges with one another and form chains and sheets. All the bonds between cations and anions together form a three-dimensional network.

A calculation below may use another cell or other axes, or relax the structure again.

## Dopants and hydrogen in polymorph S123 of Na₃LiGa₂Cu₃Ag₃I₁₂

### The set-up

A dopant is useful if it takes a site as an ion of another charge, and leaves its spare electron or hole in a band. For each of the crystal's ions, the ion of one charge more or less that is nearest to it in tabulated radius, from a list of common dopants, was tried where one was near enough. The table has no radius for Ga at +1, so the mean over that element's other charges stood in, and its dopants may fit poorly. Hydrogen, which gets into most crystals, was put between the sites.

The supercell of 96 atoms, the settings of VASP's r²SCAN+rVV10, the formation energy and the crystal's chemical potentials are those of the native point defects. There the perfect cell's energy was −1744.3069 eV, and HSE06's band edges gave E_v = 3.044 eV and a gap of 2.43 eV.

### The dopants' chemical potentials

Each dopant is as rich as it can be without forming its pure element, or one of a few of its binaries with the crystal's elements. Unlike the crystal's own competing phases, these keep their calculated energies. Its other compounds weren't calculated, and any that form first would raise its formation energy, so these values favour dissolving it. The transition levels don't depend on that. A substitute was tried ionised and neutral, and with one more carrier if the neutral one kept its first, since two carriers together can be cheaper than one.

VASP's last line for each pure dopant is this, with the cell that it's for.

```
Te3     1 F= -.75736764E+02 E0= -.75736744E+02  d E =-.405979E-04
Ca1     1 F= -.67532864E+01 E0= -.67508473E+01  d E =-.487821E-02
Zn2     1 F= -.17116649E+02 E0= -.17116188E+02  d E =-.922897E-03
Sr1     1 F= -.14836119E+02 E0= -.14831799E+02  d E =-.864043E-02
Mg2     1 F= -.80571146E+01 E0= -.80553713E+01  d E =-.348669E-02
H2      1 F= -.67942095E+01 E0= -.67942095E+01  d E =-.125739E-33
```

So for each atom they have −25.2456 eV for Te, −6.7508 eV for Ca, −8.5581 eV for Zn, −14.8318 eV for Sr, −4.0277 eV for Mg and −3.3971 eV for H.

For the binaries it printed these.

```
Na2Te1      1 F= -.35148442E+02 E0= -.35148442E+02  d E =-.130995E-33
Li2Te1      1 F= -.33420035E+02 E0= -.33420035E+02  d E =-.219691E-16
Ga4Te4      1 F= -.14836559E+03 E0= -.14836559E+03  d E =-.216431E-27
Ga2Te5      1 F= -.15029020E+03 E0= -.15029020E+03  d E =-.217989E-16
Cu4Te2      1 F= -.92988693E+02 E0= -.92984572E+02  d E =-.824353E-02
Cu2Te2      1 F= -.71846964E+02 E0= -.71841414E+02  d E =-.110993E-01
Ag8Te4      1 F= -.27029762E+03 E0= -.27029688E+03  d E =-.147240E-02
Ag1Te3      1 F= -.96816312E+02 E0= -.96807852E+02  d E =-.169207E-01
Ca1I2       1 F= -.60969498E+02 E0= -.60969498E+02  d E =-.132309E-45
Zn2I4       1 F= -.11849438E+03 E0= -.11849438E+03  d E =-.123292E-28
Sr4I8       1 F= -.27737356E+03 E0= -.27737356E+03  d E =-.811588E-11
Mg1I2       1 F= -.56366053E+02 E0= -.56366053E+02  d E =-.182608E-26
Na1H1       1 F= -.73038129E+01 E0= -.73038129E+01  d E =-.294112E-77
Li1H1       1 F= -.66801921E+01 E0= -.66801921E+01  d E =-.100035E-18
H8I8        1 F= -.22190326E+03 E0= -.22190326E+03  d E =-.967302E-16
```

A binary D_m X_n with a formation energy ΔH from the pure elements allows at most Δμ(D) = (ΔH − n Δμ(X))/m.

| Binary | ΔH (eV for its formula) | Most Δμ of the dopant, Ga-rich (eV) | Most Δμ of the dopant, Ga-poor (eV) |
|---|---|---|---|
| Na₂Te | −3.35 | 1.32 | 1.40 |
| Li₂Te | −3.53 | 0.67 | 0.76 |
| GaTe | −0.81 | −0.18 | −0.01 |
| Ga₂Te₅ | −2.00 | −0.15 | −0.08 |
| Cu₂Te | −0.17 | −0.37 | −0.37 |
| CuTe | −0.14 | −0.24 | −0.24 |
| Ag₂Te | −0.24 | −0.44 | −0.43 |
| AgTe₃ | −0.03 | −0.04 | −0.04 |
| CaI₂ | −5.54 | −4.67 | −4.75 |
| ZnI₂ | −2.01 | −1.14 | −1.22 |
| SrI₂ | −5.83 | −4.96 | −5.05 |
| MgI₂ | −3.66 | −2.79 | −2.87 |
| NaH | −0.63 | 1.70 | 1.75 |
| LiH | −0.96 | 1.14 | 1.18 |
| HI | 0.00 | 0.43 | 0.39 |

The lowest limit counts, and the pure element's is 0.

| Dopant | Δμ, Ga-rich (eV) | Δμ, Ga-poor (eV) |
|---|---|---|
| Te | −0.44, by Ag₂Te | −0.43, by Ag₂Te |
| Ca | −4.67, by CaI₂ | −4.75, by CaI₂ |
| Zn | −1.14, by ZnI₂ | −1.22, by ZnI₂ |
| Sr | −4.96, by SrI₂ | −5.05, by SrI₂ |
| Mg | −2.79, by MgI₂ | −2.87, by MgI₂ |
| H | 0.00, by H | 0.00, by H |

### Choosing each dopant's site

Each was first relaxed on every distinct site, neutral, in the potential PET-MAD, which returned these energies in eV. A star marks a relaxation that hadn't ended. An element's distinct sites are numbered, and so are the voids between the atoms, the widest first.

| Dopant | Sites |
|---|---|
| Te-on-I substitute | I1 −283.626; I2 −283.770; I3 −283.428; I4 −283.767; I5 −283.330; I6 −283.837; I7 −283.441; I8 −282.812; I9 −282.850; I10 −282.301; I11 −282.197; I12 −282.770; I13 −283.623; I14 −283.769; I15 −283.428; I16 −283.767; I17 −283.331; I18 −283.839; I19 −283.372; I20 −282.810; I21 −282.853; I22 −282.299; I23 −282.199; I24 −282.773 |
| Ca-on-Na substitute | Na1 −283.899; Na2 −284.003; Na3 −283.846; Na4 −283.899; Na5 −284.003; Na6 −283.849 |
| Zn-on-Li substitute | Li1 −279.131; Li2 −279.130 |
| Sr-on-Ag substitute | Ag1 −283.688; Ag2 −284.096; Ag3 −284.281; Ag4 −283.688; Ag5 −284.094; Ag6 −284.216 |
| Zn-on-Cu substitute | Cu1 −279.611; Cu2 −279.538; Cu3 −279.395; Cu4 −279.623; Cu5 −279.538; Cu6 −279.397 |
| Mg-on-Ga substitute | Ga1 −281.414; Ga2 −281.004; Ga3 −281.417; Ga4 −281.158* |
| H interstitial | void 1 −284.502; void 2 −282.869*; void 3 −284.584; void 4 −284.985*; void 5 −284.866*; void 6 −284.858*; void 7 −285.346; void 8 −285.311 |

Together these 56 relaxations took 3 min of wall time on 60 CPU cores.

### The dopants, one by one

Each cell's orbitals, correction and error bar are found as for the native defects.

#### The Te-on-I substitute, on site I18

##### Charge 0

VASP printed this energy after each step of the relaxation, in eV, and then these last iterations.

```
   1 F= -.17443215E+04 E0= -.17443215E+04  d E =-.157382E-03  mag=     0.9773
   1 F= -.17445081E+04 E0= -.17445081E+04  d E =-.174451E+04  mag=     1.0000
   2 F= -.17445844E+04 E0= -.17445844E+04  d E =-.174458E+04  mag=     0.9999
   3 F= -.17446108E+04 E0= -.17446108E+04  d E =-.174461E+04  mag=     1.0000
   4 F= -.17446281E+04 E0= -.17446281E+04  d E =-.174463E+04  mag=     1.0000
   5 F= -.17446389E+04 E0= -.17446389E+04  d E =-.174464E+04  mag=     1.0000
   6 F= -.17446464E+04 E0= -.17446464E+04  d E =-.174465E+04  mag=     1.0000
   7 F= -.17446529E+04 E0= -.17446529E+04  d E =-.174465E+04  mag=     1.0000
   8 F= -.17446585E+04 E0= -.17446585E+04  d E =-.174466E+04  mag=     1.0000
   9 F= -.17446636E+04 E0= -.17446636E+04  d E =-.174466E+04  mag=     1.0000
  10 F= -.17446672E+04 E0= -.17446672E+04  d E =-.174467E+04  mag=     1.0000
  11 F= -.17446686E+04 E0= -.17446686E+04  d E =-.174467E+04  mag=     1.0000
  12 F= -.17446685E+04 E0= -.17446685E+04  d E =-.174467E+04  mag=     1.0000
  13 F= -.17446706E+04 E0= -.17446706E+04  d E =-.174467E+04  mag=     1.0000
  14 F= -.17446644E+04 E0= -.17446644E+04  d E =-.174466E+04  mag=     1.0000
  15 F= -.17446732E+04 E0= -.17446732E+04  d E =-.174467E+04  mag=     1.0000
  16 F= -.17446749E+04 E0= -.17446749E+04  d E =-.174467E+04  mag=     1.0000
  17 F= -.17446772E+04 E0= -.17446772E+04  d E =-.174468E+04  mag=     1.0000
  18 F= -.17446774E+04 E0= -.17446774E+04  d E =-.174468E+04  mag=     1.0000
  19 F= -.17446804E+04 E0= -.17446804E+04  d E =-.174468E+04  mag=     1.0000
  20 F= -.17446735E+04 E0= -.17446735E+04  d E =-.174467E+04  mag=     1.0000
  21 F= -.17446890E+04 E0= -.17446890E+04  d E =-.174469E+04  mag=     1.0000
  22 F= -.17446746E+04 E0= -.17446746E+04  d E =-.174467E+04  mag=     1.0000
  23 F= -.17446867E+04 E0= -.17446867E+04  d E =-.174469E+04  mag=     1.0000
  24 F= -.17446819E+04 E0= -.17446819E+04  d E =-.174468E+04  mag=     1.0000
  25 F= -.17446928E+04 E0= -.17446928E+04  d E =-.174469E+04  mag=     1.0000
  26 F= -.17446844E+04 E0= -.17446844E+04  d E =-.174468E+04  mag=     1.0000
   1 F= -.17446828E+04 E0= -.17446828E+04  d E =-.957986E-08  mag=     1.0000

       N       E                     dE             d eps       ncg     rms          rms(c)
...
DAV:   5    -0.174468423582E+04   -0.27379E-02   -0.52914E-02  2424   0.229E+00    0.455E-01
DAV:   6    -0.174468349577E+04    0.74005E-03   -0.13318E-02  2176   0.101E+00    0.363E-01
DAV:   7    -0.174468355245E+04   -0.56678E-04   -0.30922E-03  1776   0.178E-01    0.319E-01
DAV:   8    -0.174468303238E+04    0.52007E-03   -0.11286E-03  1512   0.247E-01    0.975E-02
DAV:   9    -0.174468279148E+04    0.24090E-03   -0.22516E-03  2040   0.278E-01    0.218E-01
DAV:  10    -0.174468277538E+04    0.16099E-04   -0.49604E-04  1008   0.103E-01
   1 F= -.17446828E+04 E0= -.17446828E+04  d E =-.957986E-08  mag=     1.0000

  free  energy   TOTEN  =     -1744.68277538 eV
  energy  without entropy=    -1744.68277537  energy(sigma->0) =    -1744.68277537
```

It started from PET-MAD's structure, with the bonds round one or two ions bent to hold the extra charge, slightly shaken. In 28 steps F fell by 0.36 eV, E0 ended at −1744.6828 eV, and the largest force ended at 0.034 eV/Å. The cell's moment is 1.00 μB. The relaxation and the second sampling of k took 137 min of wall time on 16 CPU cores.

Its atoms are Li 1 to 4, Na 5 to 16, Cu 17 to 28, Ga 29 to 36, Ag 37 to 48, Te 49 and I 50 to 96. These are the relaxed atoms nearest to the defect, and any others that moved far or hold much spin, with the moments that VASP found in their spheres.

| Atom | From the defect (Å) | Offset x, y, z (Å) | Moved (Å) | Moment (μB) |
|---|---|---|---|---|
| Te49 (the defect's) | 0.00 | 0.00 0.00 0.00 | 0.18 | 0.06 |
| Cu20 | 2.56 | 1.88 0.01 1.74 | 0.14 | 0.04 |
| Ga31 | 2.72 | 1.02 2.01 −1.52 | 0.49 | 0.06 |
| Ga29 | 2.72 | 1.01 −2.02 −1.51 | 0.50 | 0.07 |
| Ga36 | 2.90 | −2.70 −0.01 −1.06 | 0.53 | 0.00 |
| Ga32 | 3.69 | 2.93 0.00 −2.25 | 0.81 | 0.03 |
| I76 | 3.99 | −2.97 −2.19 1.52 | 0.11 | 0.01 |
| I88 | 4.00 | −2.97 2.21 1.51 | 0.11 | 0.01 |
| I66 | 4.00 | 0.52 0.01 3.97 | 0.12 | 0.01 |
| I86 | 4.03 | −1.26 2.16 −3.16 | 0.02 | 0.03 |
| I74 | 4.04 | −1.26 −2.17 −3.16 | 0.02 | 0.03 |
| I53 | 4.21 | 3.33 −2.15 1.44 | 0.06 | 0.01 |
| I65 | 4.23 | 3.33 2.16 1.46 | 0.06 | 0.01 |
| I55 | 4.29 | 0.03 4.28 −0.10 | 0.12 | 0.04 |
| Ga30 | 5.34 | 2.98 3.97 −1.96 | 0.74 | 0.04 |
| Ga34 | 5.34 | 2.96 −3.98 −1.98 | 0.77 | 0.04 |
| Ag45 | 6.89 | −1.21 4.35 −5.21 | 0.33 | 0.00 |
| Ag39 | 6.90 | −1.23 −4.36 −5.20 | 0.31 | 0.00 |

VASP's levels round the last filled one were these, in eV.

```
 spin component 1
 k-point     1 :       0.2300   -0.2720    0.5000
  band No.  band energies     occupation
    391       3.2503      1.00000
    392       3.3025      1.00000
    393       3.3218      1.00000
    394       3.3789      1.00000
    395       3.5019      1.00000
    396       3.5211      1.00000
    397       5.3852      0.00000
    398       5.5155      0.00000
    399       5.6056      0.00000
    400       5.6984      0.00000
    401       5.7528      0.00000
    402       5.8119      0.00000
 spin component 2
 k-point     1 :       0.2300   -0.2720    0.5000
  band No.  band energies     occupation
    390       3.2340      1.00000
    391       3.2635      1.00000
    392       3.3180      1.00000
    393       3.3353      1.00000
    394       3.4483      1.00000
    395       3.5245      1.00000
    396       3.6747      0.00000
    397       5.4206      0.00000
    398       5.5609      0.00000
    399       5.6305      0.00000
    400       5.7368      0.00000
    401       5.7886      0.00000
```

The mean potential at the atoms differs from the perfect cell's so that +0.012 eV is added to each, and the perfect cell's highest filled level, 3.508 eV, is taken away. The shares are from VASP's projections on the atoms.

| Spin | Band | Level (eV) | Filling | Atoms spanned | Largest shares |
|---|---|---|---|---|---|
| up | 396 | 0.02 | 1.00 | 30.3 | Cu21 7%, Cu18 6%, Cu27 6% |
| up | 397 | 1.89 | 0.00 | 14.8 | Ga36 17%, Ga33 9%, Ga35 9% |
| down | 395 | 0.03 | 1.00 | 24.4 | Cu21 9%, Cu18 7%, Cu24 7% |
| down | 396 | 0.18 | 0.00 | 21.2 | Ga29 9%, Ga31 9%, Te49 8% |

The orbital that holds the hole, or part of it, spans 21.2 atoms and lies near the valence band's edge, so the hole has gone to the band. From this start the defect doesn't localise that carrier, so this isn't counted as a charge state of its own. The carrier is taken as free, which leaves out any weaker binding.

##### Charge −1

VASP printed this energy after each step of the relaxation, in eV, and then these last iterations.

```
   1 F= -.17402181E+04 E0= -.17402181E+04  d E =-.152543E-14
   1 F= -.17406247E+04 E0= -.17406247E+04  d E =-.174062E+04
   2 F= -.17407711E+04 E0= -.17407711E+04  d E =-.174077E+04
   3 F= -.17408311E+04 E0= -.17408311E+04  d E =-.174083E+04
   4 F= -.17408764E+04 E0= -.17408764E+04  d E =-.174088E+04
   5 F= -.17409163E+04 E0= -.17409163E+04  d E =-.174092E+04
   6 F= -.17409370E+04 E0= -.17409370E+04  d E =-.174094E+04
   7 F= -.17409622E+04 E0= -.17409622E+04  d E =-.174096E+04
   8 F= -.17409698E+04 E0= -.17409698E+04  d E =-.174097E+04
   9 F= -.17409770E+04 E0= -.17409770E+04  d E =-.174098E+04
  10 F= -.17409824E+04 E0= -.17409824E+04  d E =-.174098E+04
  11 F= -.17409855E+04 E0= -.17409855E+04  d E =-.174099E+04
  12 F= -.17409379E+04 E0= -.17409379E+04  d E =-.174094E+04
  13 F= -.17409879E+04 E0= -.17409879E+04  d E =-.174099E+04
  14 F= -.17409896E+04 E0= -.17409896E+04  d E =-.174099E+04
  15 F= -.17409928E+04 E0= -.17409928E+04  d E =-.174099E+04
  16 F= -.17409941E+04 E0= -.17409941E+04  d E =-.174099E+04
  17 F= -.17409960E+04 E0= -.17409960E+04  d E =-.174100E+04
  18 F= -.17409906E+04 E0= -.17409906E+04  d E =-.174099E+04
  19 F= -.17409990E+04 E0= -.17409990E+04  d E =-.174100E+04
  20 F= -.17410000E+04 E0= -.17410000E+04  d E =-.174100E+04
  21 F= -.17410030E+04 E0= -.17410030E+04  d E =-.174100E+04
  22 F= -.17410035E+04 E0= -.17410035E+04  d E =-.174100E+04
   1 F= -.17410052E+04 E0= -.17410052E+04  d E =-.582343E-13

       N       E                     dE             d eps       ncg     rms          rms(c)
DAV:   1    -0.174102966797E+04   -0.17410E+04   -0.27628E+00   920   0.310E+00    0.217E+00
DAV:   2    -0.174101143235E+04    0.18236E-01   -0.17120E-01  1144   0.137E+00    0.677E-01
DAV:   3    -0.174100471493E+04    0.67174E-02   -0.31711E-02  1056   0.488E-01    0.445E-01
DAV:   4    -0.174100456332E+04    0.15161E-03   -0.23744E-02  1128   0.597E-01    0.124E-01
DAV:   5    -0.174100511768E+04   -0.55436E-03   -0.78974E-03  1072   0.451E-01    0.279E-01
DAV:   6    -0.174100515369E+04   -0.36010E-04   -0.12826E-03   640   0.184E-01
   1 F= -.17410052E+04 E0= -.17410052E+04  d E =-.582343E-13

  free  energy   TOTEN  =     -1741.00515369 eV
  energy  without entropy=    -1741.00515369  energy(sigma->0) =    -1741.00515369
```

At this charge every ion could keep its nominal one. It started from the perfect crystal's positions, slightly shaken. In 24 steps F fell by 0.79 eV, E0 ended at −1741.0051 eV, and the largest force ended at 0.029 eV/Å. Its electrons are even in number, and this run had no unpaired spins. The relaxation and the second sampling of k took 40 min of wall time on 16 CPU cores.

Its atoms are Li 1 to 4, Na 5 to 16, Cu 17 to 28, Ga 29 to 36, Ag 37 to 48, Te 49 and I 50 to 96. These are the relaxed atoms nearest to the defect, and any others that moved far.

| Atom | From the defect (Å) | Offset x, y, z (Å) | Moved (Å) |
|---|---|---|---|
| Te49 (the defect's) | 0.00 | 0.00 0.00 0.00 | 0.09 |
| Cu20 | 2.55 | 1.82 0.02 1.78 | 0.14 |
| Ga31 | 2.74 | 1.03 2.03 −1.51 | 0.39 |
| Ga29 | 2.75 | 1.04 −2.04 −1.53 | 0.38 |
| Ga36 | 2.88 | −2.72 0.00 −0.93 | 0.54 |
| Ga32 | 3.58 | 3.03 0.00 −1.92 | 0.56 |
| I86 | 3.98 | −1.33 2.15 −3.07 | 0.06 |
| I74 | 4.00 | −1.32 −2.18 −3.09 | 0.07 |
| I76 | 4.05 | −2.98 −2.19 1.65 | 0.11 |
| I88 | 4.05 | −2.98 2.21 1.63 | 0.10 |
| I66 | 4.08 | 0.51 0.02 4.05 | 0.09 |
| I53 | 4.21 | 3.28 −2.13 1.56 | 0.09 |
| I65 | 4.23 | 3.28 2.17 1.55 | 0.08 |
| I78 | 4.34 | −0.01 −4.34 0.00 | 0.09 |
| Ga30 | 5.22 | 2.90 4.01 −1.66 | 0.65 |
| Ga34 | 5.25 | 2.93 −4.01 −1.70 | 0.65 |
| Ag45 | 6.77 | −1.27 4.34 −5.04 | 0.30 |

VASP's levels round the last filled one were these, in eV.

```
 k-point     1 :       0.2300   -0.2720    0.5000
  band No.  band energies     occupation
    391       3.3083      2.00000
    392       3.3270      2.00000
    393       3.3745      2.00000
    394       3.4331      2.00000
    395       3.5633      2.00000
    396       3.6959      2.00000
    397       5.5668      0.00000
    398       5.6734      0.00000
    399       5.6902      0.00000
    400       5.7415      0.00000
    401       5.7823      0.00000
    402       5.8446      0.00000
```

The mean potential at the atoms differs from the perfect cell's so that +0.004 eV is added to each, and the perfect cell's highest filled level, 3.508 eV, is taken away. The shares are from VASP's projections on the atoms.

| Band | Level (eV) | Filling | Atoms spanned | Largest shares |
|---|---|---|---|---|
| 396 | 0.19 | 1.00 | 21 | Cu20 10%, Te49 8%, Cu23 7% |
| 397 | 2.06 | 0.00 | 17.7 | Ga36 15%, Ga33 10%, Ga35 8% |

VASP's potentials at the atoms were these, in eV.

```
       1 -29.2494       2 -29.2514       3 -29.2501       4 -29.2446       5 -50.8364
       6 -50.5766       7 -50.8052       8 -50.8328       9 -50.5888      10 -50.8228
      11 -50.8384      12 -50.5683      13 -50.8076      14 -50.8355      15 -50.5679
      16 -50.8049      17 -71.5707      18 -71.7857      19 -72.1188      20 -71.5890
      21 -71.7856      22 -72.1220      23 -71.5630      24 -71.7849      25 -72.1189
      26 -71.6791      27 -71.7913      28 -72.1201      29 -70.9603      30 -70.9928
      31 -70.9582      32 -71.0918      33 -71.0926      34 -70.9934      35 -71.0840
      36 -71.1173      37 -79.3464      38 -79.5935      39 -79.2089      40 -79.3518
      41 -79.5931      42 -79.2216      43 -79.3842      44 -79.5941      45 -79.2057
      46 -79.3835      47 -79.5971      48 -79.1630      49 -94.8746      50 -97.7446
      51 -97.2064      52 -97.6825      53 -97.2061      54 -97.3963      55 -97.0272
      56 -96.7433      57 -97.2897      58 -97.0841      59 -97.1305      60 -97.0219
      61 -97.2592      62 -97.7398      63 -97.1958      64 -97.6803      65 -97.2160
      66 -97.4119      67 -96.8327      68 -97.2848      69 -97.0874      70 -97.1051
      71 -97.0191      72 -97.2458      73 -97.7379      74 -97.0927      75 -97.6941
      76 -97.3158      77 -97.4004      78 -97.0411      79 -96.7347      80 -97.2796
      81 -97.0494      82 -97.1170      83 -97.0154      84 -97.2653      85 -97.7438
      86 -97.1075      87 -97.6954      88 -97.3080      89 -97.3929      90 -96.9895
      91 -96.6247      92 -97.2893      93 -97.0321      94 -97.1087      95 -97.0194
      96 -97.2585
```

The point-charge model gives −0.042 eV for the images. Beyond 5.36 Å the 72 far atoms' potentials differ from the model's by +0.018 V, with a scatter of 0.095 V. So E_corr = −0.042 − (−1)(0.018) = −0.024 eV.

E_defect − E_perfect = −1741.0051 − (−1744.3069) = 3.302 eV.

With the second sampling of k the same atoms gave this.

```
   1 F= -.17410042E+04 E0= -.17410042E+04  d E =-.323353E-12
```

There the difference is −1741.0042 − (−1744.3152) = 3.311 eV. The error bar is √(0.009² + 0.095² + 0.003²), which is rounded to 0.10 eV.

Against the pure elements, with E_F = 0, E_f = 3.302 + (−0.024) + (−24.341) − (−25.246) + (−1)(3.044) = 1.14 ± 0.10 eV. It becomes 1.14 + (−0.43) − (−0.44) = 1.14 eV when Ga-rich and 1.14 + (−0.39) − (−0.43) = 1.18 eV when Ga-poor.

##### Its transition levels

Only charge −1 counts as a state of its own, so no level is found.

#### The Ca-on-Na substitute, on site Na5

##### Charge +1

VASP printed this energy after each step of the relaxation, in eV, and then these last iterations.

```
   1 F= -.17529930E+04 E0= -.17529930E+04  d E =-.211955E-14
   1 F= -.17531478E+04 E0= -.17531478E+04  d E =-.175315E+04
   2 F= -.17531888E+04 E0= -.17531888E+04  d E =-.175319E+04
   3 F= -.17532014E+04 E0= -.17532014E+04  d E =-.175320E+04
   4 F= -.17532081E+04 E0= -.17532081E+04  d E =-.175321E+04
   5 F= -.17532121E+04 E0= -.17532121E+04  d E =-.175321E+04
   6 F= -.17532029E+04 E0= -.17532029E+04  d E =-.175320E+04
   7 F= -.17532150E+04 E0= -.17532150E+04  d E =-.175321E+04
   8 F= -.17532176E+04 E0= -.17532176E+04  d E =-.175322E+04
   9 F= -.17532198E+04 E0= -.17532198E+04  d E =-.175322E+04
   1 F= -.17532209E+04 E0= -.17532209E+04  d E =-.107901E-34

       N       E                     dE             d eps       ncg     rms          rms(c)
DAV:   1    -0.175326396648E+04   -0.17533E+04   -0.34985E+00   952   0.332E+00    0.260E+00
DAV:   2    -0.175323209902E+04    0.31867E-01   -0.23210E-01  1132   0.130E+00    0.774E-01
DAV:   3    -0.175322091423E+04    0.11185E-01   -0.45552E-02  1032   0.539E-01    0.501E-01
DAV:   4    -0.175322026168E+04    0.65255E-03   -0.30137E-02  1080   0.407E-01    0.170E-01
DAV:   5    -0.175322095172E+04   -0.69004E-03   -0.88803E-03  1144   0.338E-01    0.311E-01
DAV:   6    -0.175322091505E+04    0.36671E-04   -0.79709E-04   600   0.153E-01
   1 F= -.17532209E+04 E0= -.17532209E+04  d E =-.107901E-34

  free  energy   TOTEN  =     -1753.22091505 eV
  energy  without entropy=    -1753.22091505  energy(sigma->0) =    -1753.22091505
```

At this charge every ion could keep its nominal one. It started from the perfect crystal's positions, slightly shaken. In 11 steps F fell by 0.23 eV, E0 ended at −1753.2209 eV, and the largest force ended at 0.032 eV/Å. Its electrons are even in number, and this run had no unpaired spins. The relaxation and the second sampling of k took 25 min of wall time on 16 CPU cores.

Its atoms are Li 1 to 4, Na 5 to 15, Ca 16, Cu 17 to 28, Ga 29 to 36, Ag 37 to 48 and I 49 to 96. These are the relaxed atoms nearest to the defect, and any others that moved far.

| Atom | From the defect (Å) | Offset x, y, z (Å) | Moved (Å) |
|---|---|---|---|
| Ca16 (the defect's) | 0.00 | 0.00 0.00 0.00 | 0.04 |
| I55 | 3.08 | −0.02 2.18 2.17 | 0.13 |
| I67 | 3.08 | 0.04 −2.18 2.18 | 0.11 |
| I93 | 3.13 | −3.12 0.00 −0.24 | 0.04 |
| I69 | 3.13 | 3.12 −0.02 −0.26 | 0.03 |
| I71 | 3.18 | −0.03 −2.15 −2.34 | 0.03 |
| I59 | 3.18 | 0.01 2.15 −2.34 | 0.02 |
| Ag48 | 4.13 | −2.94 −2.22 1.86 | 0.11 |
| Ag39 | 4.13 | 2.98 2.19 1.84 | 0.14 |
| Na11 | 4.41 | 0.00 4.41 −0.02 | 0.09 |
| Na6 | 4.42 | −0.01 −4.42 −0.02 | 0.07 |
| Ag45 | 4.50 | −3.47 2.19 1.84 | 0.07 |
| Ag42 | 4.50 | 3.47 −2.21 1.83 | 0.08 |
| Na12 | 4.63 | −3.13 2.20 −2.60 | 0.06 |

VASP's levels round the last filled one were these, in eV.

```
 k-point     1 :       0.2300   -0.2720    0.5000
  band No.  band energies     occupation
    392       3.3560      2.00000
    393       3.3925      2.00000
    394       3.4551      2.00000
    395       3.4867      2.00000
    396       3.6012      2.00000
    397       3.6504      2.00000
    398       5.3675      0.00000
    399       5.4048      0.00000
    400       5.5073      0.00000
    401       5.5769      0.00000
    402       5.5932      0.00000
    403       5.6233      0.00000
```

The mean potential at the atoms differs from the perfect cell's so that −0.043 eV is added to each, and the perfect cell's highest filled level, 3.508 eV, is taken away. The shares are from VASP's projections on the atoms.

| Band | Level (eV) | Filling | Atoms spanned | Largest shares |
|---|---|---|---|---|
| 397 | 0.10 | 1.00 | 18.9 | Cu21 9%, Cu18 9%, Cu27 9% |
| 398 | 1.82 | 0.00 | 17.4 | Ga34 12%, Ga30 11%, Ga32 8% |

VASP's potentials at the atoms were these, in eV.

```
       1 -28.8521       2 -28.8498       3 -28.8601       4 -28.8555       5 -50.6410
       6 -50.6312       7 -50.7245       8 -50.6182       9 -50.7247      10 -50.6442
      11 -50.6298      12 -50.7320      13 -50.5512      14 -50.7462      15 -50.7256
      16 -50.5416      17 -71.8280      18 -71.4863      19 -71.7340      20 -71.7804
      21 -71.4865      22 -71.7370      23 -71.7793      24 -71.4849      25 -71.7330
      26 -71.7406      27 -71.4873      28 -71.7343      29 -71.3515      30 -71.5218
      31 -71.3505      32 -71.5155      33 -71.3558      34 -71.5324      35 -71.3589
      36 -71.5110      37 -79.2531      38 -79.1692      39 -79.4227      40 -79.2603
      41 -79.1733      42 -79.4387      43 -79.2527      44 -79.1736      45 -79.4555
      46 -79.2370      47 -79.1751      48 -79.4408      49 -97.3536      50 -97.4612
      51 -97.4067      52 -97.4451      53 -97.2807      54 -97.4150      55 -97.0381
      56 -96.8882      57 -97.1980      58 -96.8457      59 -97.2432      60 -96.8834
      61 -97.3538      62 -97.4358      63 -97.4089      64 -97.4593      65 -97.2811
      66 -97.3705      67 -97.0794      68 -96.8918      69 -97.4321      70 -96.7985
      71 -97.2285      72 -96.8734      73 -97.3573      74 -97.4528      75 -97.4057
      76 -97.4372      77 -97.2883      78 -97.4315      79 -96.9206      80 -96.8914
      81 -97.1666      82 -96.8377      83 -96.9286      84 -96.8690      85 -97.3582
      86 -97.4724      87 -97.4024      88 -97.3925      89 -97.2860      90 -97.3857
      91 -96.9435      92 -96.9007      93 -97.4427      94 -96.8040      95 -96.9295
      96 -96.8705
```

The point-charge model gives −0.042 eV for the images. Beyond 5.36 Å the 74 far atoms' potentials differ from the model's by −0.019 V, with a scatter of 0.080 V. So E_corr = −0.042 − (+1)(−0.019) = −0.023 eV.

E_defect − E_perfect = −1753.2209 − (−1744.3069) = −8.914 eV.

With the second sampling of k the same atoms gave this.

```
   1 F= -.17532323E+04 E0= -.17532323E+04  d E =-.212558E-37
```

There the difference is −1753.2323 − (−1744.3152) = −8.917 eV. The error bar is √(0.003² + 0.080² + 0.001²), which is rounded to 0.08 eV.

Against the pure elements, with E_F = 0, E_f = −8.914 + (−0.023) + (−3.274) − (−6.751) + (+1)(3.044) = −2.42 ± 0.08 eV. It becomes −2.42 + (−2.34) − (−4.67) = −0.08 eV when Ga-rich and −2.42 + (−2.38) − (−4.75) = −0.04 eV when Ga-poor.

##### Charge 0

VASP printed this energy after each step of the relaxation, in eV, and then these last iterations.

```
   1 F= -.17475040E+04 E0= -.17475040E+04  d E =-.135862E-04  mag=     0.9916
   1 F= -.17478544E+04 E0= -.17478544E+04  d E =-.174785E+04  mag=     0.9696
   2 F= -.17479866E+04 E0= -.17479866E+04  d E =-.174799E+04  mag=     0.9666
   3 F= -.17480935E+04 E0= -.17480935E+04  d E =-.174809E+04  mag=     0.9938
   4 F= -.17481612E+04 E0= -.17481612E+04  d E =-.174816E+04  mag=     1.0076
   5 F= -.17482328E+04 E0= -.17482328E+04  d E =-.174823E+04  mag=     1.0009
   6 F= -.17482742E+04 E0= -.17482742E+04  d E =-.174827E+04  mag=     1.0048
   7 F= -.17483006E+04 E0= -.17483006E+04  d E =-.174830E+04  mag=     0.9876
   8 F= -.17483195E+04 E0= -.17483195E+04  d E =-.174832E+04  mag=     0.9970
   9 F= -.17483359E+04 E0= -.17483359E+04  d E =-.174834E+04  mag=     0.9973
  10 F= -.17483458E+04 E0= -.17483458E+04  d E =-.174835E+04  mag=     1.0017
  11 F= -.17483549E+04 E0= -.17483549E+04  d E =-.174835E+04  mag=     0.9988
  12 F= -.17483611E+04 E0= -.17483611E+04  d E =-.174836E+04  mag=     0.9957
  13 F= -.17483772E+04 E0= -.17483772E+04  d E =-.174838E+04  mag=     1.0013
  14 F= -.17484017E+04 E0= -.17484017E+04  d E =-.174840E+04  mag=     1.0068
  15 F= -.17484212E+04 E0= -.17484212E+04  d E =-.174842E+04  mag=     1.0029
  16 F= -.17484343E+04 E0= -.17484343E+04  d E =-.174843E+04  mag=     1.0007
  17 F= -.17484386E+04 E0= -.17484386E+04  d E =-.174844E+04  mag=     0.9973
  18 F= -.17484580E+04 E0= -.17484580E+04  d E =-.174846E+04  mag=     0.9997
  19 F= -.17484656E+04 E0= -.17484656E+04  d E =-.174847E+04  mag=     0.9992
  20 F= -.17484733E+04 E0= -.17484733E+04  d E =-.174847E+04  mag=     1.0008
  21 F= -.17484760E+04 E0= -.17484760E+04  d E =-.174848E+04  mag=     1.0007
  22 F= -.17484829E+04 E0= -.17484829E+04  d E =-.174848E+04  mag=     0.9986
  23 F= -.17484864E+04 E0= -.17484864E+04  d E =-.174849E+04  mag=     1.0005
  24 F= -.17484891E+04 E0= -.17484891E+04  d E =-.174849E+04  mag=     0.9997
  25 F= -.17484927E+04 E0= -.17484927E+04  d E =-.174849E+04  mag=     0.9994
  26 F= -.17484519E+04 E0= -.17484519E+04  d E =-.174845E+04  mag=     1.0007
  27 F= -.17484935E+04 E0= -.17484935E+04  d E =-.174849E+04  mag=     0.9993
  28 F= -.17484947E+04 E0= -.17484947E+04  d E =-.174849E+04  mag=     1.0003
  29 F= -.17484974E+04 E0= -.17484974E+04  d E =-.174850E+04  mag=     0.9999
   1 F= -.17484991E+04 E0= -.17484991E+04  d E =-.211370E-14  mag=     1.0000

       N       E                     dE             d eps       ncg     rms          rms(c)
...
DAV:   2    -0.174850921181E+04    0.33965E-01   -0.37485E-01  2248   0.194E+00    0.882E-01
DAV:   3    -0.174849802678E+04    0.11185E-01   -0.76249E-02  2256   0.887E-01    0.513E-01
DAV:   4    -0.174849805984E+04   -0.33052E-04   -0.36210E-02  2536   0.990E-01    0.200E-01
DAV:   5    -0.174849880005E+04   -0.74022E-03   -0.11274E-02  2440   0.651E-01    0.282E-01
DAV:   6    -0.174849916523E+04   -0.36518E-03   -0.49189E-03  1376   0.238E-01    0.188E-01
DAV:   7    -0.174849910262E+04    0.62610E-04   -0.37310E-04   984   0.126E-01
   1 F= -.17484991E+04 E0= -.17484991E+04  d E =-.211370E-14  mag=     1.0000

  free  energy   TOTEN  =     -1748.49910262 eV
  energy  without entropy=    -1748.49910262  energy(sigma->0) =    -1748.49910262
```

It has 1 electron more than the nominal charges would give. It started from PET-MAD's structure, with the bonds round one or two ions bent to hold the extra charge, slightly shaken. In 31 steps F fell by 1.00 eV, E0 ended at −1748.4991 eV, and the largest force ended at 0.033 eV/Å. The cell's moment is 1.00 μB. The relaxation and the second sampling of k took 117 min of wall time on 16 CPU cores.

Its atoms are Li 1 to 4, Na 5 to 15, Ca 16, Cu 17 to 28, Ga 29 to 36, Ag 37 to 48 and I 49 to 96. These are the relaxed atoms nearest to the defect, and any others that moved far or hold much spin, with the moments that VASP found in their spheres.

| Atom | From the defect (Å) | Offset x, y, z (Å) | Moved (Å) | Moment (μB) |
|---|---|---|---|---|
| Ca16 (the defect's) | 0.00 | 0.00 0.00 0.00 | 0.10 | 0.00 |
| I55 | 3.05 | 0.02 2.19 2.12 | 0.25 | 0.00 |
| I67 | 3.05 | 0.06 −2.18 2.13 | 0.19 | 0.00 |
| I69 | 3.12 | 3.11 0.00 −0.30 | 0.11 | 0.00 |
| I93 | 3.12 | −3.11 0.02 −0.28 | 0.13 | 0.00 |
| I71 | 3.19 | −0.02 −2.13 −2.38 | 0.09 | 0.00 |
| I59 | 3.21 | −0.02 2.16 −2.37 | 0.08 | 0.00 |
| Ag48 | 4.21 | −3.00 −2.21 1.95 | 0.17 | 0.00 |
| Ag39 | 4.23 | 3.05 2.22 1.90 | 0.25 | 0.01 |
| Na6 | 4.37 | −0.01 −4.37 −0.05 | 0.13 | 0.00 |
| Na11 | 4.39 | −0.01 4.39 −0.05 | 0.13 | 0.00 |
| Ag42 | 4.45 | 3.37 −2.18 1.91 | 0.09 | 0.00 |
| Ag45 | 4.46 | −3.39 2.21 1.89 | 0.08 | 0.00 |
| Na9 | 4.63 | 3.16 −2.18 −2.59 | 0.11 | 0.00 |
| Ga32 | 6.27 | 1.47 −1.46 5.92 | 0.79 | 0.09 |
| Ga29 | 6.71 | 0.58 −3.95 5.39 | 1.23 | 0.07 |
| Ga36 | 7.93 | −4.74 −2.69 5.75 | 0.59 | 0.06 |
| Ga35 | 7.97 | −6.19 −0.48 5.00 | 0.89 | 0.08 |
| Ga34 | 8.41 | −5.96 2.12 5.53 | 1.18 | 0.07 |

VASP's levels round the last filled one were these, in eV.

```
 spin component 1
 k-point     1 :       0.2300   -0.2720    0.5000
  band No.  band energies     occupation
    393       3.3256      1.00000
    394       3.4011      1.00000
    395       3.4640      1.00000
    396       3.5363      1.00000
    397       3.5594      1.00000
    398       4.4208      1.00000
    399       5.3189      0.00000
    400       5.5528      0.00000
    401       5.7078      0.00000
    402       5.8592      0.00000
    403       5.8731      0.00000
    404       5.9099      0.00000
 spin component 2
 k-point     1 :       0.2300   -0.2720    0.5000
  band No.  band energies     occupation
    392       3.3029      1.00000
    393       3.3336      1.00000
    394       3.4153      1.00000
    395       3.4945      1.00000
    396       3.5405      1.00000
    397       3.5721      1.00000
    398       4.8547      0.00000
    399       5.4295      0.00000
    400       5.6136      0.00000
    401       5.7538      0.00000
    402       5.8621      0.00000
    403       5.8813      0.00000
```

The mean potential at the atoms differs from the perfect cell's so that −0.037 eV is added to each, and the perfect cell's highest filled level, 3.508 eV, is taken away. The shares are from VASP's projections on the atoms.

| Spin | Band | Level (eV) | Filling | Atoms spanned | Largest shares |
|---|---|---|---|---|---|
| up | 398 | 0.88 | 1.00 | 14.5 | Ga32 12%, Ga35 12%, Ga34 11% |
| up | 399 | 1.77 | 0.00 | 15.9 | Ga34 12%, Ga29 10%, Ga36 9% |
| down | 397 | 0.03 | 1.00 | 27.6 | Cu24 7%, Cu27 7%, Cu21 6% |
| down | 398 | 1.31 | 0.00 | 12.4 | Ga32 13%, Ga35 13%, Ga34 12% |

E_defect − E_perfect = −1748.4991 − (−1744.3069) = −4.192 eV.

With the second sampling of k the same atoms gave this.

```
   1 F= -.17484962E+04 E0= -.17484962E+04  d E =-.302214E-14  mag=     0.9896
```

There the difference is −1748.4962 − (−1744.3152) = −4.181 eV. The error bar is √(0.011² + 0.002²), which is rounded to 0.01 eV.

Against the pure elements, with E_F = 0, E_f = −4.192 + (−3.274) − (−6.751) = −0.72 ± 0.01 eV. It becomes −0.72 + (−2.34) − (−4.67) = 1.62 eV when Ga-rich and −0.72 + (−2.38) − (−4.75) = 1.66 eV when Ga-poor.

##### Charge −1

VASP printed this energy after each step of the relaxation, in eV, and then these last iterations.

```
   1 F= -.17434956E+04 E0= -.17434956E+04  d E =-.163109E-46
   1 F= -.17436169E+04 E0= -.17436169E+04  d E =-.174362E+04
   2 F= -.17436685E+04 E0= -.17436685E+04  d E =-.174367E+04
   3 F= -.17436950E+04 E0= -.17436950E+04  d E =-.174370E+04
   4 F= -.17437145E+04 E0= -.17437145E+04  d E =-.174371E+04
   5 F= -.17437505E+04 E0= -.17437505E+04  d E =-.174375E+04
   6 F= -.17437729E+04 E0= -.17437729E+04  d E =-.174377E+04
   7 F= -.17437306E+04 E0= -.17437306E+04  d E =-.174373E+04
   8 F= -.17438821E+04 E0= -.17438821E+04  d E =-.174388E+04
   9 F= -.17439749E+04 E0= -.17439749E+04  d E =-.174397E+04
  10 F= -.17440796E+04 E0= -.17440796E+04  d E =-.174408E+04
  11 F= -.17442326E+04 E0= -.17442326E+04  d E =-.174423E+04
  12 F= -.17443307E+04 E0= -.17443307E+04  d E =-.174433E+04
  13 F= -.17444177E+04 E0= -.17444177E+04  d E =-.174442E+04
  14 F= -.17444702E+04 E0= -.17444702E+04  d E =-.174447E+04
  15 F= -.17445033E+04 E0= -.17445033E+04  d E =-.174450E+04
  16 F= -.17445287E+04 E0= -.17445287E+04  d E =-.174453E+04
  17 F= -.17445470E+04 E0= -.17445470E+04  d E =-.174455E+04
  18 F= -.17445705E+04 E0= -.17445705E+04  d E =-.174457E+04
  19 F= -.17445889E+04 E0= -.17445889E+04  d E =-.174459E+04
  20 F= -.17445960E+04 E0= -.17445960E+04  d E =-.174460E+04
  21 F= -.17446071E+04 E0= -.17446071E+04  d E =-.174461E+04
  22 F= -.17446140E+04 E0= -.17446140E+04  d E =-.174461E+04
  23 F= -.17446219E+04 E0= -.17446219E+04  d E =-.174462E+04
  24 F= -.17446294E+04 E0= -.17446294E+04  d E =-.174463E+04
  25 F= -.17446347E+04 E0= -.17446347E+04  d E =-.174463E+04
  26 F= -.17446360E+04 E0= -.17446360E+04  d E =-.174464E+04
  27 F= -.17446426E+04 E0= -.17446426E+04  d E =-.174464E+04
  28 F= -.17446454E+04 E0= -.17446454E+04  d E =-.174465E+04
  29 F= -.17446454E+04 E0= -.17446454E+04  d E =-.174465E+04
  30 F= -.17446467E+04 E0= -.17446467E+04  d E =-.174465E+04
  31 F= -.17446497E+04 E0= -.17446497E+04  d E =-.174465E+04
   1 F= -.17446519E+04 E0= -.17446519E+04  d E =-.210666E-53
   1 F= -.17445982E+04 E0= -.17445982E+04  d E =-.579546E-14
   1 F= -.17446521E+04 E0= -.17446521E+04  d E =-.705706E-12

       N       E                     dE             d eps       ncg     rms          rms(c)
...
DAV:   9    -0.174465277121E+04   -0.11520E-03   -0.80677E-02  1328   0.192E+00    0.950E-01
DAV:  10    -0.174465278905E+04   -0.17842E-04   -0.23329E-02  1112   0.921E-01    0.915E-01
DAV:  11    -0.174465217555E+04    0.61350E-03   -0.49569E-03  1128   0.221E-01    0.601E-01
DAV:  12    -0.174465190610E+04    0.26945E-03   -0.36777E-03  1216   0.339E-01    0.147E-01
DAV:  13    -0.174465221205E+04   -0.30595E-03   -0.23490E-03  1024   0.295E-01    0.299E-01
DAV:  14    -0.174465212147E+04    0.90580E-04   -0.37520E-04   488   0.149E-01
   1 F= -.17446521E+04 E0= -.17446521E+04  d E =-.705706E-12

  free  energy   TOTEN  =     -1744.65212147 eV
  energy  without entropy=    -1744.65212147  energy(sigma->0) =    -1744.65212147
```

It has 2 electrons more than the nominal charges would give. It started from the neutral state's atoms. In 35 steps F fell by 1.16 eV, E0 ended at −1744.6521 eV, and the largest force ended at 0.042 eV/Å. Its electrons are even in number, and this run had no unpaired spins. The relaxation and the second sampling of k took 53 min of wall time on 16 CPU cores.

Its atoms are Li 1 to 4, Na 5 to 15, Ca 16, Cu 17 to 28, Ga 29 to 36, Ag 37 to 48 and I 49 to 96. These are the relaxed atoms nearest to the defect, and any others that moved far.

| Atom | From the defect (Å) | Offset x, y, z (Å) | Moved (Å) |
|---|---|---|---|
| Ca16 (the defect's) | 0.00 | 0.00 0.00 0.00 | 0.13 |
| I67 | 3.02 | 0.01 −2.21 2.06 | 0.31 |
| I55 | 3.03 | −0.09 2.18 2.10 | 0.28 |
| I69 | 3.11 | 3.09 −0.02 −0.32 | 0.18 |
| I93 | 3.12 | −3.11 0.00 −0.28 | 0.17 |
| I59 | 3.21 | −0.01 2.13 −2.40 | 0.15 |
| I71 | 3.23 | −0.03 −2.14 −2.41 | 0.16 |
| Ag39 | 4.16 | 2.83 2.25 2.04 | 0.19 |
| Na6 | 4.37 | −0.03 −4.36 −0.12 | 0.24 |
| Na11 | 4.37 | −0.05 4.37 −0.06 | 0.18 |
| Ag48 | 4.40 | −3.15 −2.28 2.07 | 0.34 |
| Ag42 | 4.50 | 3.30 −2.31 2.02 | 0.22 |
| Na12 | 4.57 | −3.16 2.20 −2.47 | 0.02 |
| Na7 | 4.58 | 3.16 2.18 −2.51 | 0.05 |
| Ga32 | 6.22 | 1.63 −1.03 5.92 | 1.21 |
| Ga29 | 6.24 | 0.68 −3.35 5.22 | 1.60 |
| Ga33 | 6.66 | 0.83 3.82 5.39 | 1.51 |
| Ga30 | 6.69 | 1.52 1.49 6.34 | 0.98 |
| I79 | 6.81 | −0.12 −6.52 1.94 | 0.44 |
| Ga34 | 7.82 | 0.00 −5.87 5.17 | 1.69 |
| Ga35 | 7.97 | −6.15 0.23 5.08 | 0.78 |
| Ga36 | 8.42 | 0.28 6.38 5.48 | 1.19 |
| I64 | 9.36 | 1.41 −0.09 9.26 | 0.70 |
| Ag40 | 11.80 | 3.32 −0.01 11.32 | 0.53 |

VASP's levels round the last filled one were these, in eV.

```
 k-point     1 :       0.2300   -0.2720    0.5000
  band No.  band energies     occupation
    393       3.4281      2.00000
    394       3.5001      2.00000
    395       3.5217      2.00000
    396       3.5884      2.00000
    397       3.8063      2.00000
    398       4.0048      2.00000
    399       5.4904      0.00000
    400       5.6602      0.00000
    401       5.6879      0.00000
    402       5.8164      0.00000
    403       5.8949      0.00000
    404       6.0508      0.00000
```

The mean potential at the atoms differs from the perfect cell's so that −0.030 eV is added to each, and the perfect cell's highest filled level, 3.508 eV, is taken away. The shares are from VASP's projections on the atoms.

| Band | Level (eV) | Filling | Atoms spanned | Largest shares |
|---|---|---|---|---|
| 397 | 0.27 | 1.00 | 23.6 | Ga30 8%, Ga33 6%, I64 6% |
| 398 | 0.47 | 1.00 | 18.9 | Ga32 12%, Ga29 8%, Ga36 6% |
| 399 | 1.95 | 0.00 | 24 | Ga36 9%, Ga33 9%, Ga34 8% |

VASP's potentials at the atoms were these, in eV.

```
       1 -29.2742       2 -29.2782       3 -29.3040       4 -29.3070       5 -50.9930
       6 -50.5387       7 -50.8762       8 -50.9722       9 -50.8831      10 -51.0114
      11 -50.5756      12 -50.9007      13 -50.9046      14 -50.6444      15 -50.8918
      16 -50.4199      17 -71.8293      18 -71.7737      19 -72.1626      20 -71.3885
      21 -71.7774      22 -72.1795      23 -71.4446      24 -71.7888      25 -72.1680
      26 -71.5285      27 -71.7817      28 -72.1625      29 -70.7483      30 -70.6825
      31 -70.7350      32 -70.5927      33 -70.7513      34 -70.8235      35 -70.8450
      36 -70.7460      37 -79.2842      38 -79.6658      39 -79.0934      40 -79.3462
      41 -79.6718      42 -79.0352      43 -79.3421      44 -79.6625      45 -79.0385
      46 -79.2480      47 -79.6728      48 -79.0541      49 -97.7797      50 -96.5524
      51 -97.6764      52 -97.1196      53 -97.2554      54 -96.6264      55 -96.8610
      56 -97.3583      57 -97.0553      58 -97.2711      59 -97.4705      60 -97.3382
      61 -97.7848      62 -96.9109      63 -97.6452      64 -97.0347      65 -97.2966
      66 -96.5476      67 -96.8558      68 -97.3751      69 -97.2014      70 -97.2169
      71 -97.4474      72 -97.3378      73 -97.7935      74 -96.7779      75 -97.6791
      76 -97.2440      77 -97.3907      78 -96.6871      79 -96.6441      80 -97.3549
      81 -96.9643      82 -97.2700      83 -97.1538      84 -97.3565      85 -97.7827
      86 -97.0198      87 -97.6554      88 -97.1085      89 -97.3476      90 -96.6506
      91 -96.6304      92 -97.3634      93 -97.1942      94 -97.2068      95 -97.1947
      96 -97.3578
```

The point-charge model gives −0.042 eV for the images. Beyond 5.36 Å the 73 far atoms' potentials differ from the model's by −0.089 V, with a scatter of 0.377 V. So E_corr = −0.042 − (−1)(−0.089) = −0.130 eV.

E_defect − E_perfect = −1744.6521 − (−1744.3069) = −0.345 eV.

With the second sampling of k the same atoms gave this.

```
   1 F= -.17446502E+04 E0= -.17446502E+04  d E =-.172462E-46
```

There the difference is −1744.6502 − (−1744.3152) = −0.335 eV. The error bar is √(0.010² + 0.377² + 0.002²), which is rounded to 0.38 eV.

Against the pure elements, with E_F = 0, E_f = −0.345 + (−0.130) + (−3.274) − (−6.751) + (−1)(3.044) = −0.04 ± 0.38 eV. It becomes −0.04 + (−2.34) − (−4.67) = 2.29 eV when Ga-rich and −0.04 + (−2.38) − (−4.75) = 2.33 eV when Ga-poor.

##### Its transition levels

Its lowest states cross where E_F = (−0.04 − (−2.42))/2 = 1.19 eV, from +1 to −1.

#### The Zn-on-Li substitute, on site Li1

##### Charge +1

VASP printed this energy after each step of the relaxation, in eV, and then these last iterations.

```
   1 F= -.17517702E+04 E0= -.17517702E+04  d E =-.723892E-35
   1 F= -.17520297E+04 E0= -.17520297E+04  d E =-.175203E+04
   2 F= -.17521086E+04 E0= -.17521086E+04  d E =-.175211E+04
   3 F= -.17521286E+04 E0= -.17521286E+04  d E =-.175213E+04
   4 F= -.17521373E+04 E0= -.17521373E+04  d E =-.175214E+04
   5 F= -.17521365E+04 E0= -.17521365E+04  d E =-.175214E+04
   6 F= -.17521446E+04 E0= -.17521446E+04  d E =-.175214E+04
   7 F= -.17521484E+04 E0= -.17521484E+04  d E =-.175215E+04
   8 F= -.17521509E+04 E0= -.17521509E+04  d E =-.175215E+04
   9 F= -.17521525E+04 E0= -.17521525E+04  d E =-.175215E+04
  10 F= -.17521540E+04 E0= -.17521540E+04  d E =-.175215E+04
  11 F= -.17521543E+04 E0= -.17521543E+04  d E =-.175215E+04
  12 F= -.17521554E+04 E0= -.17521554E+04  d E =-.175216E+04
  13 F= -.17521541E+04 E0= -.17521541E+04  d E =-.175215E+04
  14 F= -.17521564E+04 E0= -.17521564E+04  d E =-.175216E+04
  15 F= -.17521565E+04 E0= -.17521565E+04  d E =-.175216E+04
   1 F= -.17521575E+04 E0= -.17521575E+04  d E =-.215974E-14

       N       E                     dE             d eps       ncg     rms          rms(c)
DAV:   1    -0.175217957197E+04   -0.17522E+04   -0.20701E+00  1040   0.306E+00    0.211E+00
DAV:   2    -0.175216422177E+04    0.15350E-01   -0.16537E-01  1152   0.139E+00    0.722E-01
DAV:   3    -0.175215725436E+04    0.69674E-02   -0.26849E-02  1192   0.612E-01    0.570E-01
DAV:   4    -0.175215676858E+04    0.48578E-03   -0.26986E-02  1120   0.522E-01    0.154E-01
DAV:   5    -0.175215754305E+04   -0.77447E-03   -0.94996E-03  1240   0.375E-01    0.315E-01
DAV:   6    -0.175215747648E+04    0.66573E-04   -0.76434E-04   648   0.125E-01
   1 F= -.17521575E+04 E0= -.17521575E+04  d E =-.215974E-14

  free  energy   TOTEN  =     -1752.15747648 eV
  energy  without entropy=    -1752.15747648  energy(sigma->0) =    -1752.15747648
```

At this charge every ion could keep its nominal one. It started from the perfect crystal's positions, slightly shaken. In 17 steps F fell by 0.39 eV, E0 ended at −1752.1575 eV, and the largest force ended at 0.018 eV/Å. Its electrons are even in number, and this run had no unpaired spins. The relaxation and the second sampling of k took 53 min of wall time on 16 CPU cores.

Its atoms are Li 1 to 3, Na 4 to 15, Cu 16 to 27, Zn 28, Ga 29 to 36, Ag 37 to 48 and I 49 to 96. These are the relaxed atoms nearest to the defect, and any others that moved far.

| Atom | From the defect (Å) | Offset x, y, z (Å) | Moved (Å) |
|---|---|---|---|
| Zn28 (the defect's) | 0.00 | 0.00 0.00 0.00 | 0.17 |
| I84 | 2.71 | 2.71 0.02 0.12 | 0.12 |
| I68 | 2.77 | −0.35 −2.07 −1.80 | 0.07 |
| I80 | 2.77 | −0.34 2.09 −1.80 | 0.14 |
| I70 | 2.97 | −0.27 −2.02 2.15 | 0.17 |
| I82 | 3.02 | −0.27 2.09 2.16 | 0.17 |
| I60 | 3.34 | −3.34 0.02 0.18 | 0.12 |
| Ag47 | 4.25 | 3.09 −2.19 −1.94 | 0.14 |
| Ag38 | 4.30 | 3.10 2.25 −1.95 | 0.15 |
| Ag41 | 4.39 | −3.32 −2.18 −1.87 | 0.06 |
| Li1 | 4.39 | −0.11 −4.39 0.14 | 0.10 |
| Na13 | 4.40 | 2.88 −2.17 2.52 | 0.05 |
| Ag44 | 4.40 | −3.31 2.21 −1.88 | 0.04 |
| Na4 | 4.41 | 2.88 2.21 2.50 | 0.02 |

VASP's levels round the last filled one were these, in eV.

```
 k-point     1 :       0.2300   -0.2720    0.5000
  band No.  band energies     occupation
    396       3.2838      2.00000
    397       3.3600      2.00000
    398       3.3918      2.00000
    399       3.4396      2.00000
    400       3.5334      2.00000
    401       3.5923      2.00000
    402       4.9183      0.00000
    403       5.6133      0.00000
    404       5.6605      0.00000
    405       5.6659      0.00000
    406       5.6788      0.00000
    407       5.7209      0.00000
```

The mean potential at the atoms differs from the perfect cell's so that −0.007 eV is added to each, and the perfect cell's highest filled level, 3.508 eV, is taken away. The shares are from VASP's projections on the atoms.

| Band | Level (eV) | Filling | Atoms spanned | Largest shares |
|---|---|---|---|---|
| 401 | 0.08 | 1.00 | 21.4 | Cu25 9%, Cu16 9%, Cu19 9% |
| 402 | 1.40 | 0.00 | 3.6 | Zn28 50%, I80 8%, I68 8% |

VASP's potentials at the atoms were these, in eV.

```
       1 -29.3026       2 -29.2578       3 -29.2965       4 -50.7831       5 -50.4725
       6 -50.7370       7 -50.7645       8 -50.4665       9 -50.8278      10 -50.7622
      11 -50.4630      12 -50.7161      13 -50.7924      14 -50.4718      15 -50.8146
      16 -71.5360      17 -71.6478      18 -72.0152      19 -71.5197      20 -71.6500
      21 -72.1563      22 -71.5496      23 -71.6499      24 -72.1529      25 -71.5155
      26 -71.6485      27 -72.0167      28 -41.9500      29 -71.1320      30 -71.2906
      31 -71.1285      32 -71.2627      33 -71.1338      34 -71.3000      35 -71.1290
      36 -71.2611      37 -79.2085      38 -79.6119      39 -79.1967      40 -79.2157
      41 -79.5805      42 -79.2009      43 -79.2134      44 -79.5816      45 -79.1960
      46 -79.2067      47 -79.6101      48 -79.2021      49 -97.6304      50 -97.2753
      51 -97.5528      52 -97.1949      53 -97.2605      54 -97.1639      55 -96.6338
      56 -97.3114      57 -97.0307      58 -97.1202      59 -96.8916      60 -97.3241
      61 -97.6950      62 -97.2650      63 -97.5873      64 -97.1765      65 -97.2597
      66 -97.1259      67 -96.6797      68 -97.7207      69 -97.0392      70 -97.3679
      71 -96.9288      72 -97.2295      73 -97.7140      74 -97.2735      75 -97.5845
      76 -97.1741      77 -97.2685      78 -97.1659      79 -96.6417      80 -97.7220
      81 -97.0371      82 -97.3276      83 -96.9097      84 -97.6675      85 -97.6886
      86 -97.2681      87 -97.5492      88 -97.1871      89 -97.2587      90 -97.1242
      91 -96.6802      92 -97.3042      93 -97.0190      94 -97.1136      95 -96.9555
      96 -97.2215
```

The point-charge model gives −0.042 eV for the images. Beyond 5.36 Å the 73 far atoms' potentials differ from the model's by −0.035 V, with a scatter of 0.051 V. So E_corr = −0.042 − (+1)(−0.035) = −0.007 eV.

E_defect − E_perfect = −1752.1575 − (−1744.3069) = −7.851 eV.

With the second sampling of k the same atoms gave this.

```
   1 F= -.17521661E+04 E0= -.17521661E+04  d E =-.540525E-28
```

There the difference is −1752.1661 − (−1744.3152) = −7.851 eV. The error bar is √(0.000² + 0.051² + 0.002²), which is rounded to 0.05 eV.

Against the pure elements, with E_F = 0, E_f = −7.851 + (−0.007) + (−2.320) − (−8.558) + (+1)(3.044) = 1.42 ± 0.05 eV. It becomes 1.42 + (−2.10) − (−1.14) = 0.46 eV when Ga-rich and 1.42 + (−2.15) − (−1.22) = 0.50 eV when Ga-poor.

##### Charge 0

VASP printed this energy after each step of the relaxation, in eV, and then these last iterations.

```
   1 F= -.17473462E+04 E0= -.17473462E+04  d E =-.189178E-31  mag=     1.0000
   1 F= -.17473956E+04 E0= -.17473956E+04  d E =-.174740E+04  mag=     1.0000
   2 F= -.17473745E+04 E0= -.17473745E+04  d E =-.174737E+04  mag=     1.0000
   3 F= -.17474212E+04 E0= -.17474212E+04  d E =-.174742E+04  mag=     1.0000
   4 F= -.17474264E+04 E0= -.17474264E+04  d E =-.174743E+04  mag=     1.0000
   5 F= -.17474306E+04 E0= -.17474306E+04  d E =-.174743E+04  mag=     1.0000
   6 F= -.17474319E+04 E0= -.17474319E+04  d E =-.174743E+04  mag=     1.0000
   7 F= -.17474353E+04 E0= -.17474353E+04  d E =-.174744E+04  mag=     1.0000
   8 F= -.17474345E+04 E0= -.17474345E+04  d E =-.174743E+04  mag=     1.0000
   9 F= -.17474372E+04 E0= -.17474372E+04  d E =-.174744E+04  mag=     1.0000
  10 F= -.17474346E+04 E0= -.17474346E+04  d E =-.174743E+04  mag=     1.0000
  11 F= -.17474384E+04 E0= -.17474384E+04  d E =-.174744E+04  mag=     1.0000
   1 F= -.17474391E+04 E0= -.17474391E+04  d E =-.339111E-19  mag=     1.0000

       N       E                     dE             d eps       ncg     rms          rms(c)
...
DAV:   6    -0.174744142953E+04    0.23640E-03   -0.10581E-02  2312   0.534E-01    0.673E-01
DAV:   7    -0.174744107465E+04    0.35488E-03   -0.16541E-03  1536   0.221E-01    0.501E-01
DAV:   8    -0.174743963319E+04    0.14415E-02   -0.38152E-03  2344   0.310E-01    0.201E-01
DAV:   9    -0.174743928806E+04    0.34513E-03   -0.29286E-03  1952   0.288E-01    0.556E-01
DAV:  10    -0.174743910998E+04    0.17808E-03   -0.27083E-03  2080   0.141E-01    0.429E-01
DAV:  11    -0.174743906369E+04    0.46291E-04   -0.40259E-04  1032   0.995E-02
   1 F= -.17474391E+04 E0= -.17474391E+04  d E =-.339111E-19  mag=     1.0000

  free  energy   TOTEN  =     -1747.43906369 eV
  energy  without entropy=    -1747.43906369  energy(sigma->0) =    -1747.43906369
```

It has 1 electron more than the nominal charges would give. It started from PET-MAD's structure, with the bonds round one or two ions bent to hold the extra charge, slightly shaken. In 13 steps F fell by 0.09 eV, E0 ended at −1747.4391 eV, and the largest force ended at 0.018 eV/Å. The cell's moment is 1.00 μB. The relaxation and the second sampling of k took 28 min of wall time on 16 CPU cores.

Its atoms are Li 1 to 3, Na 4 to 15, Cu 16 to 27, Zn 28, Ga 29 to 36, Ag 37 to 48 and I 49 to 96. These are the relaxed atoms nearest to the defect, and any others that moved far or hold much spin, with the moments that VASP found in their spheres.

| Atom | From the defect (Å) | Offset x, y, z (Å) | Moved (Å) | Moment (μB) |
|---|---|---|---|---|
| Zn28 (the defect's) | 0.00 | 0.00 0.00 0.00 | 0.14 | 0.35 |
| I80 | 2.91 | −0.20 2.23 −1.87 | 0.10 | 0.05 |
| I68 | 2.93 | −0.18 −2.25 −1.86 | 0.09 | 0.05 |
| I84 | 2.99 | 2.99 −0.02 0.19 | 0.03 | 0.04 |
| I82 | 3.24 | −0.14 2.23 2.36 | 0.09 | 0.03 |
| I70 | 3.27 | −0.14 −2.26 2.36 | 0.08 | 0.03 |
| I60 | 3.38 | −3.37 −0.01 0.23 | 0.07 | 0.02 |
| Ag44 | 4.20 | −3.14 2.15 −1.78 | 0.03 | 0.00 |
| Ag41 | 4.20 | −3.13 −2.17 −1.78 | 0.04 | 0.00 |
| Ag38 | 4.24 | 3.15 2.17 −1.84 | 0.02 | 0.00 |
| Ag47 | 4.27 | 3.15 −2.21 −1.85 | 0.03 | 0.00 |
| Li3 | 4.36 | 0.03 4.36 0.19 | 0.06 | 0.00 |
| Li1 | 4.38 | 0.03 −4.38 0.19 | 0.06 | 0.00 |
| Na4 | 4.48 | 3.00 2.18 2.51 | 0.04 | 0.00 |

VASP's levels round the last filled one were these, in eV.

```
 spin component 1
 k-point     1 :       0.2300   -0.2720    0.5000
  band No.  band energies     occupation
    397       3.2526      1.00000
    398       3.2779      1.00000
    399       3.3293      1.00000
    400       3.4678      1.00000
    401       3.4953      1.00000
    402       4.4859      1.00000
    403       5.4327      0.00000
    404       5.4803      0.00000
    405       5.5217      0.00000
    406       5.5624      0.00000
    407       5.6705      0.00000
    408       5.7133      0.00000
 spin component 2
 k-point     1 :       0.2300   -0.2720    0.5000
  band No.  band energies     occupation
    396       3.2170      1.00000
    397       3.2545      1.00000
    398       3.2794      1.00000
    399       3.3317      1.00000
    400       3.4707      1.00000
    401       3.4965      1.00000
    402       5.2903      0.00000
    403       5.4328      0.00000
    404       5.4804      0.00000
    405       5.5219      0.00000
    406       5.5632      0.00000
    407       5.6706      0.00000
```

The mean potential at the atoms differs from the perfect cell's so that −0.001 eV is added to each, and the perfect cell's highest filled level, 3.508 eV, is taken away. The shares are from VASP's projections on the atoms.

| Spin | Band | Level (eV) | Filling | Atoms spanned | Largest shares |
|---|---|---|---|---|---|
| up | 402 | 0.98 | 1.00 | 3.7 | Zn28 49%, I68 9%, I80 9% |
| up | 403 | 1.92 | 0.00 | 15 | Ga34 10%, Ga30 10%, Ga32 10% |
| down | 401 | −0.01 | 1.00 | 24.8 | Cu20 8%, Cu23 8%, Cu26 8% |
| down | 402 | 1.78 | 0.00 | 3.1 | Zn28 55%, I80 9%, I68 9% |

E_defect − E_perfect = −1747.4391 − (−1744.3069) = −3.132 eV.

With the second sampling of k the same atoms gave this.

```
   1 F= -.17474509E+04 E0= -.17474509E+04  d E =-.183572E-26  mag=     0.9918
```

There the difference is −1747.4509 − (−1744.3152) = −3.136 eV. The error bar is √(0.004² + 0.001²), which is rounded to 0.01 eV.

Against the pure elements, with E_F = 0, E_f = −3.132 + (−2.320) − (−8.558) = 3.11 ± 0.01 eV. It becomes 3.11 + (−2.10) − (−1.14) = 2.14 eV when Ga-rich and 3.11 + (−2.15) − (−1.22) = 2.18 eV when Ga-poor.

##### Charge −1

VASP printed this energy after each step of the relaxation, in eV, and then these last iterations.

```
   1 F= -.17420123E+04 E0= -.17420043E+04  d E =-.161232E-01
   1 F= -.17422613E+04 E0= -.17422544E+04  d E =-.174226E+04
   1 F= -.17421746E+04 E0= -.17421733E+04  d E =-.262118E-02
   1 F= -.17422511E+04 E0= -.17422503E+04  d E =-.150633E-02
   1 F= -.17423132E+04 E0= -.17423084E+04  d E =-.951990E-02
   1 F= -.17423447E+04 E0= -.17423443E+04  d E =-.717513E-03
   1 F= -.17423263E+04 E0= -.17423263E+04  d E =-.218760E-16
   1 F= -.17423690E+04 E0= -.17423690E+04  d E =-.704372E-11
   1 F= -.17423755E+04 E0= -.17423755E+04  d E =-.115799E-10
   1 F= -.17423789E+04 E0= -.17423789E+04  d E =-.782766E-12
   1 F= -.17423846E+04 E0= -.17423846E+04  d E =-.280588E-12
   1 F= -.17423875E+04 E0= -.17423875E+04  d E =-.275421E-21

       N       E                     dE             d eps       ncg     rms          rms(c)
...
DAV:   7    -0.174238921093E+04    0.98660E-03   -0.41861E-03  1024   0.425E-01    0.726E-01
DAV:   8    -0.174238794998E+04    0.12609E-02   -0.97053E-03  1144   0.537E-01    0.271E-01
DAV:   9    -0.174238808194E+04   -0.13196E-03   -0.38122E-03  1176   0.380E-01    0.488E-01
DAV:  10    -0.174238780920E+04    0.27273E-03   -0.68760E-04   624   0.952E-02    0.316E-01
DAV:  11    -0.174238759632E+04    0.21288E-03   -0.41376E-04   504   0.133E-01    0.163E-01
DAV:  12    -0.174238753234E+04    0.63984E-04   -0.11597E-03   760   0.115E-01
   1 F= -.17423875E+04 E0= -.17423875E+04  d E =-.275421E-21

  free  energy   TOTEN  =     -1742.38753234 eV
  energy  without entropy=    -1742.38753234  energy(sigma->0) =    -1742.38753234
```

It has 2 electrons more than the nominal charges would give. It started from the neutral state's atoms. In 12 steps F fell by 0.38 eV, E0 ended at −1742.3875 eV, and the largest force ended at 0.045 eV/Å. Its electrons are even in number, and this run had no unpaired spins. The relaxation and the second sampling of k took 250 min of wall time on 16 CPU cores.

Its atoms are Li 1 to 3, Na 4 to 15, Cu 16 to 27, Zn 28, Ga 29 to 36, Ag 37 to 48 and I 49 to 96. These are the relaxed atoms nearest to the defect, and any others that moved far.

| Atom | From the defect (Å) | Offset x, y, z (Å) | Moved (Å) |
|---|---|---|---|
| Zn28 (the defect's) | 0.00 | 0.00 0.00 0.00 | 0.31 |
| I80 | 3.27 | 0.07 2.40 −2.22 | 0.28 |
| I68 | 3.28 | 0.08 −2.42 −2.22 | 0.29 |
| I82 | 3.33 | 0.16 2.43 2.27 | 0.34 |
| I70 | 3.34 | 0.16 −2.44 2.28 | 0.34 |
| I60 | 3.41 | −3.41 −0.01 −0.04 | 0.38 |
| I84 | 3.45 | 3.45 0.00 −0.02 | 0.21 |
| Ag41 | 4.02 | −2.80 −2.08 −2.00 | 0.14 |
| Ag44 | 4.02 | −2.81 2.08 −1.99 | 0.13 |
| Na6 | 4.17 | 0.19 0.00 4.17 | 0.18 |
| Na10 | 4.29 | −2.96 2.16 2.23 | 0.07 |
| Na7 | 4.29 | −2.95 −2.18 2.22 | 0.08 |
| Li3 | 4.37 | 0.29 4.36 −0.11 | 0.01 |
| Li1 | 4.38 | 0.30 −4.37 −0.12 | 0.03 |

VASP's levels round the last filled one were these, in eV.

```
 k-point     1 :       0.2300   -0.2720    0.5000
  band No.  band energies     occupation
    397       3.3047      2.00000
    398       3.3282      2.00000
    399       3.3460      2.00000
    400       3.4706      2.00000
    401       3.4993      2.00000
    402       4.8949      2.00000
    403       5.1783      0.00000
    404       5.2650      0.00000
    405       5.2865      0.00000
    406       5.3274      0.00000
    407       5.4606      0.00000
    408       5.4951      0.00000
```

The mean potential at the atoms differs from the perfect cell's so that +0.010 eV is added to each, and the perfect cell's highest filled level, 3.508 eV, is taken away. The shares are from VASP's projections on the atoms.

| Band | Level (eV) | Filling | Atoms spanned | Largest shares |
|---|---|---|---|---|
| 402 | 1.40 | 1.00 | 2.8 | Zn28 58%, I80 7%, I68 7% |
| 403 | 1.68 | 0.00 | 15 | Ga34 12%, Ga30 10%, Ga32 9% |
| 404 | 1.77 | 0.00 | 18.5 | Ga30 12%, Ga36 9%, Ga34 8% |
| 405 | 1.79 | 0.00 | 19.1 | Ga32 10%, Ga34 9%, Ga36 9% |

VASP's potentials at the atoms were these, in eV.

```
       1 -28.8142       2 -28.3029       3 -28.8100       4 -50.5390       5 -50.7314
       6 -50.6626       7 -50.5666       8 -50.7340       9 -50.4525      10 -50.5660
      11 -50.7343      12 -50.6895      13 -50.5312      14 -50.7334      15 -50.4500
      16 -71.9341      17 -71.6855      18 -71.7980      19 -71.9100      20 -71.6587
      21 -71.7807      22 -71.9401      23 -71.6669      24 -71.7808      25 -71.9124
      26 -71.6602      27 -71.7975      28 -38.3917      29 -71.5715      30 -71.7254
      31 -71.5778      32 -71.6858      33 -71.5785      34 -71.7379      35 -71.5768
      36 -71.6830      37 -79.4827      38 -79.1595      39 -79.5573      40 -79.4843
      41 -79.1748      42 -79.5760      43 -79.4853      44 -79.1735      45 -79.5997
      46 -79.4795      47 -79.1556      48 -79.5792      49 -97.4990      50 -97.6924
      51 -97.5792      52 -97.5790      53 -97.5099      54 -97.6036      55 -97.0558
      56 -96.7366      57 -97.3267      58 -96.6685      59 -96.9168      60 -96.7670
      61 -97.3704      62 -97.6790      63 -97.5695      64 -97.5863      65 -97.5018
      66 -97.5597      67 -97.0742      68 -96.6642      69 -97.2559      70 -96.5131
      71 -96.8263      72 -96.8776      73 -97.4290      74 -97.6840      75 -97.5665
      76 -97.5901      77 -97.5188      78 -97.5881      79 -97.0529      80 -96.6595
      81 -97.2631      82 -96.5160      83 -96.9071      84 -96.7638      85 -97.3810
      86 -97.6857      87 -97.5768      88 -97.5721      89 -97.5060      90 -97.5655
      91 -97.0755      92 -96.7311      93 -97.3213      94 -96.6459      95 -96.8092
      96 -96.8820
```

The point-charge model gives −0.042 eV for the images. Beyond 5.36 Å the 72 far atoms' potentials differ from the model's by +0.011 V, with a scatter of 0.093 V. So E_corr = −0.042 − (−1)(0.011) = −0.031 eV.

E_defect − E_perfect = −1742.3875 − (−1744.3069) = 1.919 eV.

With the second sampling of k the same atoms gave this.

```
   1 F= -.17423980E+04 E0= -.17423980E+04  d E =-.230692E-19
```

There the difference is −1742.3980 − (−1744.3152) = 1.917 eV. The error bar is √(0.002² + 0.093² + 0.002²), which is rounded to 0.10 eV.

Against the pure elements, with E_F = 0, E_f = 1.919 + (−0.031) + (−2.320) − (−8.558) + (−1)(3.044) = 5.08 ± 0.10 eV. It becomes 5.08 + (−2.10) − (−1.14) = 4.12 eV when Ga-rich and 5.08 + (−2.15) − (−1.22) = 4.16 eV when Ga-poor.

##### Its transition levels

Its lowest states cross where E_F = (3.11 − (1.42))/1 = 1.68 eV, from +1 to 0 and E_F = (5.08 − (3.11))/1 = 1.98 eV, from 0 to −1.

#### The Sr-on-Ag substitute, on site Ag3

##### Charge +1

VASP printed this energy after each step of the relaxation, in eV, and then these last iterations.

```
   1 F= -.17451209E+04 E0= -.17451209E+04  d E =-.721437E-38
   1 F= -.17457374E+04 E0= -.17457374E+04  d E =-.174574E+04
   2 F= -.17458184E+04 E0= -.17458184E+04  d E =-.174582E+04
   3 F= -.17458571E+04 E0= -.17458571E+04  d E =-.174586E+04
   4 F= -.17458747E+04 E0= -.17458747E+04  d E =-.174587E+04
   5 F= -.17458904E+04 E0= -.17458904E+04  d E =-.174589E+04
   6 F= -.17459017E+04 E0= -.17459017E+04  d E =-.174590E+04
   7 F= -.17459064E+04 E0= -.17459064E+04  d E =-.174591E+04
   8 F= -.17459146E+04 E0= -.17459146E+04  d E =-.174591E+04
   9 F= -.17458993E+04 E0= -.17458993E+04  d E =-.174590E+04
  10 F= -.17459233E+04 E0= -.17459233E+04  d E =-.174592E+04
  11 F= -.17459273E+04 E0= -.17459273E+04  d E =-.174593E+04
  12 F= -.17459309E+04 E0= -.17459309E+04  d E =-.174593E+04
  13 F= -.17459293E+04 E0= -.17459293E+04  d E =-.174593E+04
  14 F= -.17459335E+04 E0= -.17459335E+04  d E =-.174593E+04
  15 F= -.17459321E+04 E0= -.17459321E+04  d E =-.174593E+04
  16 F= -.17459357E+04 E0= -.17459357E+04  d E =-.174594E+04
  17 F= -.17459358E+04 E0= -.17459358E+04  d E =-.174594E+04
  18 F= -.17459378E+04 E0= -.17459378E+04  d E =-.174594E+04
   1 F= -.17459380E+04 E0= -.17459380E+04  d E =-.315641E-14

       N       E                     dE             d eps       ncg     rms          rms(c)
...
DAV:   2    -0.174596351947E+04    0.54021E-01   -0.64473E-01  1288   0.421E+00    0.140E+00
DAV:   3    -0.174593859535E+04    0.24924E-01   -0.10020E-01  1152   0.104E+00    0.105E+00
DAV:   4    -0.174593590360E+04    0.26917E-02   -0.90548E-02  1128   0.978E-01    0.351E-01
DAV:   5    -0.174593814294E+04   -0.22393E-02   -0.31811E-02  1176   0.104E+00    0.481E-01
DAV:   6    -0.174593811666E+04    0.26289E-04   -0.63333E-03  1048   0.539E-01    0.327E-01
DAV:   7    -0.174593804893E+04    0.67721E-04   -0.11156E-03   632   0.221E-01
   1 F= -.17459380E+04 E0= -.17459380E+04  d E =-.315641E-14

  free  energy   TOTEN  =     -1745.93804893 eV
  energy  without entropy=    -1745.93804893  energy(sigma->0) =    -1745.93804893
```

At this charge every ion could keep its nominal one. It started from the perfect crystal's positions, slightly shaken. In 20 steps F fell by 0.82 eV, E0 ended at −1745.9380 eV, and the largest force ended at 0.031 eV/Å. Its electrons are even in number, and this run had no unpaired spins. The relaxation and the second sampling of k took 21 min of wall time on 16 CPU cores.

Its atoms are Li 1 to 4, Na 5 to 16, Cu 17 to 28, Ga 29 to 36, Sr 37, Ag 38 to 48 and I 49 to 96. These are the relaxed atoms nearest to the defect, and any others that moved far.

| Atom | From the defect (Å) | Offset x, y, z (Å) | Moved (Å) |
|---|---|---|---|
| Sr37 (the defect's) | 0.00 | 0.00 0.00 0.00 | 0.25 |
| I62 | 3.18 | 0.01 −2.36 2.14 | 0.23 |
| I74 | 3.19 | 0.01 2.36 2.13 | 0.24 |
| I81 | 3.20 | 0.01 2.28 −2.25 | 0.19 |
| I69 | 3.20 | 0.03 −2.29 −2.24 | 0.18 |
| I55 | 3.21 | −3.19 −0.01 0.32 | 0.11 |
| I79 | 3.22 | 3.21 0.01 0.33 | 0.12 |
| Na9 | 4.33 | −3.14 −2.24 −1.96 | 0.15 |
| Na12 | 4.35 | −3.17 2.26 −1.94 | 0.16 |
| Na6 | 4.37 | 3.19 2.26 −1.95 | 0.14 |
| Ag48 | 4.37 | 0.34 4.36 −0.08 | 0.02 |
| Ag42 | 4.39 | 0.31 −4.38 −0.07 | 0.03 |
| Na15 | 4.39 | 3.22 −2.26 −1.95 | 0.14 |
| Na7 | 4.57 | 0.02 −0.03 −4.57 | 0.15 |
| Ga30 | 4.66 | −1.86 0.00 4.27 | 0.64 |
| Ga36 | 6.25 | −1.59 4.59 3.94 | 0.40 |
| Ga32 | 6.26 | −1.62 −4.58 3.95 | 0.40 |

These pairs are much closer than any of their kind in the perfect crystal: Cu–Ga at 2.76 Å.

VASP's levels round the last filled one were these, in eV.

```
 k-point     1 :       0.2300   -0.2720    0.5000
  band No.  band energies     occupation
    390       3.3065      2.00000
    391       3.3547      2.00000
    392       3.4156      2.00000
    393       3.4331      2.00000
    394       3.5424      2.00000
    395       3.5958      2.00000
    396       5.1964      0.00000
    397       5.2124      0.00000
    398       5.2980      0.00000
    399       5.4076      0.00000
    400       5.4919      0.00000
    401       5.5663      0.00000
```

The mean potential at the atoms differs from the perfect cell's so that −0.019 eV is added to each, and the perfect cell's highest filled level, 3.508 eV, is taken away. The shares are from VASP's projections on the atoms.

| Band | Level (eV) | Filling | Atoms spanned | Largest shares |
|---|---|---|---|---|
| 395 | 0.07 | 1.00 | 18.5 | Cu24 9%, Cu21 9%, Cu27 9% |
| 396 | 1.67 | 0.00 | 15.1 | Ga30 15%, Ga31 9%, Ga33 9% |
| 397 | 1.68 | 0.00 | 16.8 | Ga32 11%, Ga36 11%, Ga30 9% |
| 398 | 1.77 | 0.00 | 17.3 | Ga34 15%, Ga30 8%, Ga32 8% |

VASP's potentials at the atoms were these, in eV.

```
       1 -28.7742       2 -28.7855       3 -28.7662       4 -28.7799       5 -50.4724
       6 -50.6770       7 -50.6632       8 -50.4752       9 -50.6586      10 -50.6301
      11 -50.4662      12 -50.6542      13 -50.6373      14 -50.4773      15 -50.6774
      16 -50.6341      17 -72.2807      18 -71.5620      19 -71.7485      20 -71.9592
      21 -71.5609      22 -71.7479      23 -71.8849      24 -71.5576      25 -71.7471
      26 -71.9443      27 -71.5654      28 -71.7447      29 -71.5319      30 -71.5376
      31 -71.4962      32 -71.6255      33 -71.4824      34 -71.6114      35 -71.5235
      36 -71.6200      37 -42.3315      38 -79.3736      39 -79.1444      40 -79.3828
      41 -79.1443      42 -79.4480      43 -79.3801      44 -79.1484      45 -79.5104
      46 -79.3704      47 -79.1449      48 -79.4647      49 -97.3617      50 -97.5964
      51 -97.4769      52 -97.5934      53 -97.3949      54 -97.4332      55 -97.0626
      56 -96.8633      57 -97.2049      58 -96.7586      59 -96.8384      60 -96.8464
      61 -97.3653      62 -97.5340      63 -97.4682      64 -97.6226      65 -97.3964
      66 -97.5244      67 -96.8774      68 -96.8528      69 -97.3673      70 -96.7621
      71 -96.8494      72 -96.8149      73 -97.3536      74 -97.5560      75 -97.4725
      76 -97.6201      77 -97.4083      78 -97.5675      79 -97.1455      80 -96.8538
      81 -97.3655      82 -96.7410      83 -96.8256      84 -96.8353      85 -97.3674
      86 -97.6122      87 -97.4703      88 -97.5885      89 -97.3978      90 -97.5222
      91 -96.8772      92 -96.8580      93 -97.2340      94 -96.7732      95 -96.8415
      96 -96.8266
```

The point-charge model gives −0.042 eV for the images. Beyond 5.36 Å the 74 far atoms' potentials differ from the model's by +0.012 V, with a scatter of 0.131 V. So E_corr = −0.042 − (+1)(0.012) = −0.053 eV.

E_defect − E_perfect = −1745.9380 − (−1744.3069) = −1.631 eV.

With the second sampling of k the same atoms gave this.

```
   1 F= -.17459532E+04 E0= -.17459532E+04  d E =-.398666E-44
```

There the difference is −1745.9532 − (−1744.3152) = −1.638 eV. The error bar is √(0.007² + 0.131² + 0.001²), which is rounded to 0.13 eV.

Against the pure elements, with E_F = 0, E_f = −1.631 + (−0.053) + (−21.045) − (−14.832) + (+1)(3.044) = −4.85 ± 0.13 eV. It becomes −4.85 + (0.10) − (−4.96) = 0.21 eV when Ga-rich and −4.85 + (0.10) − (−5.05) = 0.29 eV when Ga-poor.

##### Charge 0

VASP printed this energy after each step of the relaxation, in eV, and then these last iterations.

```
   1 F= -.17403685E+04 E0= -.17403685E+04  d E =-.335085E-07  mag=    -0.9410
   1 F= -.17407055E+04 E0= -.17407055E+04  d E =-.174071E+04  mag=     0.9989
   2 F= -.17408321E+04 E0= -.17408321E+04  d E =-.174083E+04  mag=     1.0219
   3 F= -.17409735E+04 E0= -.17409735E+04  d E =-.174097E+04  mag=     0.9871
   4 F= -.17410437E+04 E0= -.17410437E+04  d E =-.174104E+04  mag=     0.9801
   5 F= -.17411338E+04 E0= -.17411338E+04  d E =-.174113E+04  mag=     1.0274
   6 F= -.17411699E+04 E0= -.17411699E+04  d E =-.174117E+04  mag=     1.0092
   7 F= -.17411932E+04 E0= -.17411932E+04  d E =-.174119E+04  mag=     0.9995
   8 F= -.17412110E+04 E0= -.17412110E+04  d E =-.174121E+04  mag=     0.9936
   9 F= -.17412228E+04 E0= -.17412228E+04  d E =-.174122E+04  mag=     1.0016
  10 F= -.17412323E+04 E0= -.17412323E+04  d E =-.174123E+04  mag=     1.0044
  11 F= -.17412404E+04 E0= -.17412404E+04  d E =-.174124E+04  mag=     0.9988
  12 F= -.17412469E+04 E0= -.17412469E+04  d E =-.174125E+04  mag=     1.0020
  13 F= -.17412281E+04 E0= -.17412281E+04  d E =-.174123E+04  mag=     0.9990
  14 F= -.17412588E+04 E0= -.17412588E+04  d E =-.174126E+04  mag=     0.9988
  15 F= -.17412659E+04 E0= -.17412659E+04  d E =-.174127E+04  mag=     1.0000
  16 F= -.17412742E+04 E0= -.17412742E+04  d E =-.174127E+04  mag=     0.9972
  17 F= -.17412835E+04 E0= -.17412835E+04  d E =-.174128E+04  mag=     0.9993
  18 F= -.17412878E+04 E0= -.17412878E+04  d E =-.174129E+04  mag=     0.9994
  19 F= -.17412957E+04 E0= -.17412957E+04  d E =-.174130E+04  mag=     0.9991
  20 F= -.17413037E+04 E0= -.17413037E+04  d E =-.174130E+04  mag=     1.0013
  21 F= -.17413103E+04 E0= -.17413103E+04  d E =-.174131E+04  mag=     1.0002
  22 F= -.17413184E+04 E0= -.17413184E+04  d E =-.174132E+04  mag=     1.0020
  23 F= -.17412921E+04 E0= -.17412921E+04  d E =-.174129E+04  mag=     1.0000
  24 F= -.17413269E+04 E0= -.17413269E+04  d E =-.174133E+04  mag=     0.9994
  25 F= -.17413144E+04 E0= -.17413144E+04  d E =-.174131E+04  mag=     0.9978
  26 F= -.17413322E+04 E0= -.17413322E+04  d E =-.174133E+04  mag=     1.0001
  27 F= -.17413356E+04 E0= -.17413356E+04  d E =-.174134E+04  mag=     0.9997
  28 F= -.17413380E+04 E0= -.17413380E+04  d E =-.174134E+04  mag=     0.9995
  29 F= -.17413364E+04 E0= -.17413364E+04  d E =-.174134E+04  mag=     0.9994
  30 F= -.17413420E+04 E0= -.17413420E+04  d E =-.174134E+04  mag=     0.9989
  31 F= -.17413427E+04 E0= -.17413427E+04  d E =-.174134E+04  mag=     1.0000
  32 F= -.17413455E+04 E0= -.17413455E+04  d E =-.174135E+04  mag=     0.9998
  33 F= -.17413456E+04 E0= -.17413456E+04  d E =-.174135E+04  mag=     1.0003
   1 F= -.17413481E+04 E0= -.17413481E+04  d E =-.648698E-35  mag=     1.0000
   1 F= -.17413374E+04 E0= -.17413374E+04  d E =-.266220E-40  mag=     1.0000
   1 F= -.17413468E+04 E0= -.17413468E+04  d E =-.353380E-40  mag=     1.0000

       N       E                     dE             d eps       ncg     rms          rms(c)
DAV:   1    -0.174134680071E+04   -0.17413E+04   -0.12277E-03   944   0.109E-01    0.442E-02
DAV:   2    -0.174134683666E+04   -0.35944E-04   -0.27073E-04   904   0.474E-02    0.366E-02
DAV:   3    -0.174134684380E+04   -0.71401E-05   -0.11978E-04   912   0.269E-02
   1 F= -.17413468E+04 E0= -.17413468E+04  d E =-.353380E-40  mag=     1.0000

  free  energy   TOTEN  =     -1741.34684380 eV
  energy  without entropy=    -1741.34684380  energy(sigma->0) =    -1741.34684380
```

It has 1 electron more than the nominal charges would give. It started from PET-MAD's structure, with the bonds round one or two ions bent to hold the extra charge, slightly shaken. In 37 steps F fell by 0.98 eV, E0 ended at −1741.3468 eV, and the largest force ended at 0.034 eV/Å. The cell's moment is 1.00 μB. The relaxation and the second sampling of k took 193 min of wall time on 16 CPU cores.

Its atoms are Li 1 to 4, Na 5 to 16, Cu 17 to 28, Ga 29 to 36, Sr 37, Ag 38 to 48 and I 49 to 96. These are the relaxed atoms nearest to the defect, and any others that moved far or hold much spin, with the moments that VASP found in their spheres.

| Atom | From the defect (Å) | Offset x, y, z (Å) | Moved (Å) | Moment (μB) |
|---|---|---|---|---|
| Sr37 (the defect's) | 0.00 | 0.00 0.00 0.00 | 0.30 | 0.00 |
| I62 | 3.16 | 0.09 −2.26 2.21 | 0.24 | 0.00 |
| I74 | 3.17 | 0.00 2.35 2.13 | 0.20 | 0.00 |
| I55 | 3.19 | −3.19 0.02 0.23 | 0.21 | 0.00 |
| I69 | 3.21 | 0.00 −2.26 −2.29 | 0.22 | 0.00 |
| I79 | 3.22 | 3.22 0.06 0.06 | 0.40 | 0.03 |
| I81 | 3.24 | 0.00 2.33 −2.24 | 0.22 | 0.00 |
| Ag42 | 4.33 | 0.06 −4.33 0.08 | 0.26 | 0.00 |
| Na9 | 4.33 | −3.17 −2.21 −1.96 | 0.16 | 0.00 |
| Na12 | 4.36 | −3.17 2.23 −1.99 | 0.18 | 0.00 |
| Ga35 | 4.38 | 2.83 −1.23 3.10 | 0.98 | 0.11 |
| Na15 | 4.38 | 3.18 −2.20 −2.06 | 0.24 | 0.00 |
| Ag48 | 4.42 | 0.31 4.41 0.01 | 0.09 | 0.00 |
| Na6 | 4.45 | 3.19 2.35 −2.03 | 0.26 | 0.00 |
| Ga30 | 4.70 | −2.28 −0.06 4.11 | 0.77 | 0.05 |
| Ga33 | 5.17 | −3.07 2.43 3.38 | 0.67 | 0.07 |
| Ga36 | 6.14 | 3.65 −3.70 3.26 | 1.21 | 0.07 |
| Ga34 | 6.16 | 4.79 0.55 3.83 | 0.57 | 0.06 |
| Ga32 | 6.19 | −1.49 −4.37 4.13 | 0.53 | 0.00 |
| Ag45 | 6.24 | −6.24 0.02 0.01 | 0.33 | 0.00 |

These pairs are much closer than any of their kind in the perfect crystal: Cu–Ga at 2.76 Å.

VASP's levels round the last filled one were these, in eV.

```
 spin component 1
 k-point     1 :       0.2300   -0.2720    0.5000
  band No.  band energies     occupation
    391       3.2657      1.00000
    392       3.3082      1.00000
    393       3.3487      1.00000
    394       3.4737      1.00000
    395       3.5118      1.00000
    396       4.1741      1.00000
    397       5.1721      0.00000
    398       5.3170      0.00000
    399       5.5615      0.00000
    400       5.7742      0.00000
    401       5.8699      0.00000
    402       5.9002      0.00000
 spin component 2
 k-point     1 :       0.2300   -0.2720    0.5000
  band No.  band energies     occupation
    390       3.2503      1.00000
    391       3.2783      1.00000
    392       3.3268      1.00000
    393       3.3585      1.00000
    394       3.4769      1.00000
    395       3.5199      1.00000
    396       4.6471      0.00000
    397       5.2680      0.00000
    398       5.3877      0.00000
    399       5.6101      0.00000
    400       5.8313      0.00000
    401       5.8976      0.00000
```

The mean potential at the atoms differs from the perfect cell's so that −0.014 eV is added to each, and the perfect cell's highest filled level, 3.508 eV, is taken away. The shares are from VASP's projections on the atoms.

| Spin | Band | Level (eV) | Filling | Atoms spanned | Largest shares |
|---|---|---|---|---|---|
| up | 396 | 0.65 | 1.00 | 12.5 | Ga35 17%, Ga36 12%, Ga33 11% |
| up | 397 | 1.65 | 0.00 | 14.9 | Ga33 13%, Ga30 12%, Ga36 11% |
| up | 398 | 1.79 | 0.00 | 16.4 | Ga32 11%, Ga31 10%, Ga29 10% |
| down | 395 | 0.00 | 1.00 | 24 | Cu27 9%, Cu24 8%, Cu18 7% |
| down | 396 | 1.12 | 0.00 | 11.4 | Ga35 17%, Ga36 13%, Ga33 12% |
| down | 397 | 1.75 | 0.00 | 15.5 | Ga30 13%, Ga31 12%, Ga33 11% |

E_defect − E_perfect = −1741.3468 − (−1744.3069) = 2.960 eV.

With the second sampling of k the same atoms gave this.

```
   1 F= -.17413526E+04 E0= -.17413526E+04  d E =-.173818E-16  mag=     0.9903
```

There the difference is −1741.3526 − (−1744.3152) = 2.963 eV. The error bar is √(0.003² + 0.003²), which is rounded to 0.01 eV.

Against the pure elements, with E_F = 0, E_f = 2.960 + (−21.045) − (−14.832) = −3.25 ± 0.01 eV. It becomes −3.25 + (0.10) − (−4.96) = 1.81 eV when Ga-rich and −3.25 + (0.10) − (−5.05) = 1.89 eV when Ga-poor.

##### Charge −1

VASP printed this energy after each step of the relaxation, in eV, and then these last iterations.

```
   1 F= -.17365351E+04 E0= -.17365351E+04  d E =-.481346E-20
   1 F= -.17367369E+04 E0= -.17367369E+04  d E =-.173674E+04
   2 F= -.17368435E+04 E0= -.17368435E+04  d E =-.173684E+04
   3 F= -.17369093E+04 E0= -.17369093E+04  d E =-.173691E+04
   4 F= -.17370134E+04 E0= -.17370134E+04  d E =-.173701E+04
   5 F= -.17370438E+04 E0= -.17370438E+04  d E =-.173704E+04
   6 F= -.17371354E+04 E0= -.17371354E+04  d E =-.173714E+04
   7 F= -.17372525E+04 E0= -.17372525E+04  d E =-.173725E+04
   8 F= -.17373412E+04 E0= -.17373412E+04  d E =-.173734E+04
   9 F= -.17373969E+04 E0= -.17373969E+04  d E =-.173740E+04
  10 F= -.17374756E+04 E0= -.17374756E+04  d E =-.173748E+04
  11 F= -.17375251E+04 E0= -.17375251E+04  d E =-.173753E+04
  12 F= -.17375673E+04 E0= -.17375673E+04  d E =-.173757E+04
  13 F= -.17376139E+04 E0= -.17376139E+04  d E =-.173761E+04
  14 F= -.17376366E+04 E0= -.17376366E+04  d E =-.173764E+04
  15 F= -.17376566E+04 E0= -.17376566E+04  d E =-.173766E+04
  16 F= -.17376680E+04 E0= -.17376680E+04  d E =-.173767E+04
  17 F= -.17376739E+04 E0= -.17376739E+04  d E =-.173767E+04
  18 F= -.17376838E+04 E0= -.17376838E+04  d E =-.173768E+04
  19 F= -.17376933E+04 E0= -.17376933E+04  d E =-.173769E+04
  20 F= -.17377002E+04 E0= -.17377002E+04  d E =-.173770E+04
  21 F= -.17377062E+04 E0= -.17377062E+04  d E =-.173771E+04
  22 F= -.17377119E+04 E0= -.17377119E+04  d E =-.173771E+04
  23 F= -.17377169E+04 E0= -.17377169E+04  d E =-.173772E+04
  24 F= -.17377261E+04 E0= -.17377261E+04  d E =-.173773E+04
  25 F= -.17377328E+04 E0= -.17377328E+04  d E =-.173773E+04
  26 F= -.17377382E+04 E0= -.17377382E+04  d E =-.173774E+04
  27 F= -.17377436E+04 E0= -.17377436E+04  d E =-.173774E+04
  28 F= -.17377477E+04 E0= -.17377477E+04  d E =-.173775E+04
  29 F= -.17377452E+04 E0= -.17377452E+04  d E =-.173775E+04
  30 F= -.17377520E+04 E0= -.17377520E+04  d E =-.173775E+04
  31 F= -.17377542E+04 E0= -.17377542E+04  d E =-.173775E+04
  32 F= -.17377563E+04 E0= -.17377563E+04  d E =-.173776E+04
  33 F= -.17377590E+04 E0= -.17377590E+04  d E =-.173776E+04
   1 F= -.17377605E+04 E0= -.17377605E+04  d E =-.224217E-42

       N       E                     dE             d eps       ncg     rms          rms(c)
...
DAV:   2    -0.173777725644E+04    0.76627E-01   -0.77567E-01  1040   0.254E+00    0.122E+00
DAV:   3    -0.173776024412E+04    0.17012E-01   -0.12573E-01  1096   0.913E-01    0.856E-01
DAV:   4    -0.173775854741E+04    0.16967E-02   -0.69457E-02  1168   0.115E+00    0.290E-01
DAV:   5    -0.173776035385E+04   -0.18064E-02   -0.22900E-02  1248   0.891E-01    0.459E-01
DAV:   6    -0.173776058019E+04   -0.22635E-03   -0.57554E-03   976   0.369E-01    0.346E-01
DAV:   7    -0.173776046786E+04    0.11233E-03   -0.44752E-04   496   0.120E-01
   1 F= -.17377605E+04 E0= -.17377605E+04  d E =-.224217E-42

  free  energy   TOTEN  =     -1737.76046786 eV
  energy  without entropy=    -1737.76046786  energy(sigma->0) =    -1737.76046786
```

It has 2 electrons more than the nominal charges would give. It started from the neutral state's atoms. In 35 steps F fell by 1.23 eV, E0 ended at −1737.7605 eV, and the largest force ended at 0.049 eV/Å. Its electrons are even in number, and this run had no unpaired spins. The relaxation and the second sampling of k took 91 min of wall time on 16 CPU cores.

Its atoms are Li 1 to 4, Na 5 to 16, Cu 17 to 28, Ga 29 to 36, Sr 37, Ag 38 to 48 and I 49 to 96. These are the relaxed atoms nearest to the defect, and any others that moved far.

| Atom | From the defect (Å) | Offset x, y, z (Å) | Moved (Å) |
|---|---|---|---|
| Sr37 (the defect's) | 0.00 | 0.00 0.00 0.00 | 0.45 |
| I74 | 3.17 | −0.42 2.44 1.98 | 0.41 |
| I55 | 3.17 | −3.17 0.00 −0.04 | 0.39 |
| I62 | 3.18 | 0.18 −2.48 1.98 | 0.44 |
| I79 | 3.21 | 3.21 0.05 −0.01 | 0.40 |
| I69 | 3.28 | −0.07 −2.20 −2.43 | 0.24 |
| I81 | 3.29 | −0.05 2.25 −2.40 | 0.22 |
| Ag42 | 4.37 | −0.44 −4.34 −0.16 | 0.60 |
| Na15 | 4.40 | 3.12 −2.05 −2.32 | 0.40 |
| Na6 | 4.44 | 3.11 2.30 −2.17 | 0.26 |
| Ga29 | 4.48 | 2.17 2.27 3.19 | 0.31 |
| Na9 | 4.49 | −3.25 −2.21 −2.17 | 0.24 |
| Na12 | 4.49 | −3.24 2.18 −2.22 | 0.28 |
| Ag48 | 4.50 | −0.16 4.50 −0.11 | 0.36 |
| Ga30 | 4.76 | −2.92 0.12 3.76 | 1.21 |
| Ga35 | 5.02 | 3.91 −1.17 2.94 | 1.77 |
| Ga31 | 5.21 | −2.68 −2.66 3.59 | 1.29 |
| I91 | 5.25 | 3.10 −4.22 −0.26 | 0.56 |
| Ga36 | 5.29 | 2.91 −3.54 2.64 | 1.97 |
| Ga33 | 5.52 | −3.61 2.65 3.23 | 0.50 |
| Ga34 | 6.14 | 4.66 1.14 3.84 | 1.18 |
| Ag45 | 6.20 | −6.19 −0.05 −0.19 | 0.49 |
| I50 | 6.74 | −6.15 2.15 1.74 | 0.30 |
| Ga32 | 6.88 | −1.74 −5.04 4.34 | 1.09 |

These pairs are much closer than any of their kind in the perfect crystal: Cu–Ga at 2.91 Å.

VASP's levels round the last filled one were these, in eV.

```
 k-point     1 :       0.2300   -0.2720    0.5000
  band No.  band energies     occupation
    391       3.3795      2.00000
    392       3.4266      2.00000
    393       3.4781      2.00000
    394       3.5663      2.00000
    395       3.7419      2.00000
    396       3.9090      2.00000
    397       5.4826      0.00000
    398       5.7049      0.00000
    399       5.7282      0.00000
    400       5.8200      0.00000
    401       5.8732      0.00000
    402       5.9940      0.00000
```

The mean potential at the atoms differs from the perfect cell's so that −0.010 eV is added to each, and the perfect cell's highest filled level, 3.508 eV, is taken away. The shares are from VASP's projections on the atoms.

| Band | Level (eV) | Filling | Atoms spanned | Largest shares |
|---|---|---|---|---|
| 395 | 0.22 | 1.00 | 21.9 | Ga33 7%, Ga30 7%, Ga36 7% |
| 396 | 0.39 | 1.00 | 19.4 | Ga34 12%, Ga32 7%, Ga33 7% |
| 397 | 1.96 | 0.00 | 22.9 | Ga30 10%, Ga35 8%, Ga36 7% |

VASP's potentials at the atoms were these, in eV.

```
       1 -29.2378       2 -29.2208       3 -29.2147       4 -29.2441       5 -50.8574
       6 -50.6721       7 -50.8913       8 -50.8542       9 -50.5931      10 -50.8710
      11 -50.8497      12 -50.6321      13 -50.8341      14 -50.8598      15 -50.6124
      16 -50.8800      17 -71.8216      18 -71.8204      19 -72.1682      20 -71.9188
      21 -71.7987      22 -72.1626      23 -71.4341      24 -71.7893      25 -72.1553
      26 -71.4973      27 -71.8121      28 -72.1522      29 -70.8179      30 -70.6951
      31 -70.8281      32 -70.7522      33 -70.7443      34 -70.7388      35 -70.8711
      36 -70.9209      37 -42.1311      38 -79.3868      39 -79.6319      40 -79.4268
      41 -79.6344      42 -79.2330      43 -79.3132      44 -79.6431      45 -79.2002
      46 -79.3005      47 -79.6365      48 -79.1025      49 -97.7793      50 -97.1289
      51 -97.6694      52 -97.1085      53 -97.3803      54 -96.7742      55 -96.7720
      56 -97.3244      57 -97.1053      58 -97.1862      59 -97.1234      60 -97.3151
      61 -97.7574      62 -97.0269      63 -97.7117      64 -97.3766      65 -97.2947
      66 -96.8033      67 -96.6435      68 -97.3178      69 -97.2885      70 -97.1711
      71 -97.1259      72 -97.2794      73 -97.7566      74 -97.0214      75 -97.6884
      76 -97.2130      77 -97.3415      78 -96.5857      79 -97.0033      80 -97.3106
      81 -97.2577      82 -97.1738      83 -97.1619      84 -97.2960      85 -97.7862
      86 -96.7358      87 -97.6710      88 -97.1194      89 -97.4362      90 -96.7999
      91 -96.8016      92 -97.3154      93 -97.0767      94 -97.1787      95 -97.0964
      96 -97.2911
```

The point-charge model gives −0.042 eV for the images. Beyond 5.36 Å the 74 far atoms' potentials differ from the model's by −0.013 V, with a scatter of 0.237 V. So E_corr = −0.042 − (−1)(−0.013) = −0.054 eV.

E_defect − E_perfect = −1737.7605 − (−1744.3069) = 6.546 eV.

With the second sampling of k the same atoms gave this.

```
   1 F= -.17377390E+04 E0= -.17377390E+04  d E =-.101848E-43
```

There the difference is −1737.7390 − (−1744.3152) = 6.576 eV. The error bar is √(0.030² + 0.237² + 0.003²), which is rounded to 0.24 eV.

Against the pure elements, with E_F = 0, E_f = 6.546 + (−0.054) + (−21.045) − (−14.832) + (−1)(3.044) = −2.77 ± 0.24 eV. It becomes −2.77 + (0.10) − (−4.96) = 2.29 eV when Ga-rich and −2.77 + (0.10) − (−5.05) = 2.38 eV when Ga-poor.

##### Its transition levels

Its lowest states cross where E_F = (−2.77 − (−4.85))/2 = 1.04 eV, from +1 to −1.

#### The Zn-on-Cu substitute, on site Cu4

##### Charge +1

VASP printed this energy after each step of the relaxation, in eV, and then these last iterations.

```
   1 F= -.17465159E+04 E0= -.17465159E+04  d E =-.208415E-29
   1 F= -.17466881E+04 E0= -.17466881E+04  d E =-.174669E+04
   2 F= -.17467641E+04 E0= -.17467641E+04  d E =-.174676E+04
   3 F= -.17467900E+04 E0= -.17467900E+04  d E =-.174679E+04
   4 F= -.17468058E+04 E0= -.17468058E+04  d E =-.174681E+04
   5 F= -.17467967E+04 E0= -.17467967E+04  d E =-.174680E+04
   6 F= -.17468187E+04 E0= -.17468187E+04  d E =-.174682E+04
   7 F= -.17468254E+04 E0= -.17468254E+04  d E =-.174683E+04
   8 F= -.17468286E+04 E0= -.17468286E+04  d E =-.174683E+04
   9 F= -.17468310E+04 E0= -.17468310E+04  d E =-.174683E+04
  10 F= -.17468329E+04 E0= -.17468329E+04  d E =-.174683E+04
  11 F= -.17468295E+04 E0= -.17468295E+04  d E =-.174683E+04
  12 F= -.17468343E+04 E0= -.17468343E+04  d E =-.174683E+04
  13 F= -.17468357E+04 E0= -.17468357E+04  d E =-.174684E+04
  14 F= -.17468352E+04 E0= -.17468352E+04  d E =-.174684E+04
   1 F= -.17468371E+04 E0= -.17468371E+04  d E =-.367416E-25
   1 F= -.17466273E+04 E0= -.17466273E+04  d E =-.122018E-35
   1 F= -.17468372E+04 E0= -.17468372E+04  d E =-.903689E-30

       N       E                     dE             d eps       ncg     rms          rms(c)
...
DAV:  35    -0.174684104008E+04    0.14474E-02   -0.67619E-03  1288   0.550E-01    0.142E+00
DAV:  36    -0.174683962736E+04    0.14127E-02   -0.96368E-03  1120   0.681E-01    0.110E+00
DAV:  37    -0.174683856504E+04    0.10623E-02   -0.34728E-03  1112   0.364E-01    0.968E-01
DAV:  38    -0.174683684950E+04    0.17155E-02   -0.70374E-03  1216   0.450E-01    0.445E-01
DAV:  39    -0.174683709601E+04   -0.24650E-03   -0.15092E-03   736   0.215E-01    0.483E-01
DAV:  40    -0.174683724611E+04   -0.15010E-03   -0.28421E-04   440   0.146E-01
   1 F= -.17468372E+04 E0= -.17468372E+04  d E =-.903689E-30

  free  energy   TOTEN  =     -1746.83724611 eV
  energy  without entropy=    -1746.83724611  energy(sigma->0) =    -1746.83724611
```

At this charge every ion could keep its nominal one. It started from the perfect crystal's positions, slightly shaken. In 18 steps F fell by 0.32 eV, E0 ended at −1746.8373 eV, and the largest force ended at 0.038 eV/Å. Its electrons are even in number, and this run had no unpaired spins. The relaxation and the second sampling of k took 70 min of wall time on 16 CPU cores.

Its atoms are Li 1 to 4, Na 5 to 16, Cu 17 to 27, Zn 28, Ga 29 to 36, Ag 37 to 48 and I 49 to 96. These are the relaxed atoms nearest to the defect, and any others that moved far.

| Atom | From the defect (Å) | Offset x, y, z (Å) | Moved (Å) |
|---|---|---|---|
| Zn28 (the defect's) | 0.00 | 0.00 0.00 0.00 | 0.15 |
| I66 | 2.61 | −1.79 −0.02 −1.90 | 0.05 |
| I65 | 2.61 | −1.43 0.01 2.18 | 0.15 |
| I64 | 2.63 | 1.46 2.17 −0.28 | 0.09 |
| I52 | 2.64 | 1.47 −2.17 −0.28 | 0.09 |
| Ga32 | 3.95 | 1.41 −0.04 −3.69 | 0.33 |
| Ga31 | 4.30 | −0.50 2.22 −3.64 | 0.10 |
| Ag37 | 4.32 | 3.15 −2.14 2.04 | 0.14 |
| Ag40 | 4.33 | 3.15 2.16 2.03 | 0.13 |
| Ga29 | 4.34 | −0.52 −2.30 −3.64 | 0.12 |
| Cu20 | 4.34 | 0.12 0.01 4.34 | 0.11 |
| Cu22 | 4.38 | 0.06 −4.38 −0.10 | 0.03 |
| Cu17 | 4.38 | 0.06 4.38 −0.06 | 0.09 |
| Ag43 | 4.41 | −3.25 −2.24 1.96 | 0.11 |
| Ga36 | 6.20 | −5.03 −0.04 −3.63 | 0.36 |

VASP's levels round the last filled one were these, in eV.

```
 k-point     1 :       0.2300   -0.2720    0.5000
  band No.  band energies     occupation
    391       3.2204      2.00000
    392       3.2854      2.00000
    393       3.3234      2.00000
    394       3.3473      2.00000
    395       3.4523      2.00000
    396       3.4963      2.00000
    397       5.2063      0.00000
    398       5.2414      0.00000
    399       5.3294      0.00000
    400       5.3575      0.00000
    401       5.5356      0.00000
    402       5.5833      0.00000
```

The mean potential at the atoms differs from the perfect cell's so that +0.007 eV is added to each, and the perfect cell's highest filled level, 3.508 eV, is taken away. The shares are from VASP's projections on the atoms.

| Band | Level (eV) | Filling | Atoms spanned | Largest shares |
|---|---|---|---|---|
| 396 | −0.01 | 1.00 | 17.7 | Cu26 11%, Cu23 10%, Cu18 9% |
| 397 | 1.70 | 0.00 | 14.2 | Ga32 13%, Ga31 13%, Ga29 10% |
| 398 | 1.74 | 0.00 | 16 | Ga36 14%, Ga35 10%, Ga34 9% |

VASP's potentials at the atoms were these, in eV.

```
       1 -28.8183       2 -28.8145       3 -28.8131       4 -28.8181       5 -50.4754
       6 -50.6215       7 -50.5994       8 -50.4700       9 -50.6236      10 -50.5871
      11 -50.4750      12 -50.6249      13 -50.6008      14 -50.4720      15 -50.6222
      16 -50.5976      17 -71.9093      18 -71.6512      19 -71.7969      20 -71.7359
      21 -71.7957      22 -71.9143      23 -71.6342      24 -71.7998      25 -71.8284
      26 -71.6265      27 -71.8045      28 -41.7327      29 -71.5496      30 -71.6214
      31 -71.5584      32 -71.5581      33 -71.5343      34 -71.6354      35 -71.5251
      36 -71.5304      37 -79.4921      38 -79.1673      39 -79.4670      40 -79.4857
      41 -79.1705      42 -79.4988      43 -79.5042      44 -79.1607      45 -79.4734
      46 -79.5136      47 -79.1621      48 -79.5190      49 -97.4507      50 -97.6218
      51 -97.5950      52 -97.8266      53 -97.5495      54 -97.5687      55 -97.0162
      56 -96.8696      57 -97.1642      58 -96.7344      59 -96.7999      60 -96.8399
      61 -97.4606      62 -97.6163      63 -97.6241      64 -97.8043      65 -97.8576
      66 -97.5556      67 -97.1281      68 -96.8730      69 -97.1473      70 -96.7202
      71 -96.7931      72 -96.8347      73 -97.4218      74 -97.6537      75 -97.6109
      76 -97.5271      77 -97.5133      78 -97.5611      79 -96.9850      80 -96.8814
      81 -97.1781      82 -96.7314      83 -96.7975      84 -96.8276      85 -97.4361
      86 -97.6351      87 -97.5814      88 -97.5489      89 -97.4952      90 -97.5371
      91 -97.1222      92 -96.8856      93 -97.1867      94 -96.7256      95 -96.7819
      96 -96.8333
```

The point-charge model gives −0.042 eV for the images. Beyond 5.36 Å the 72 far atoms' potentials differ from the model's by +0.018 V, with a scatter of 0.100 V. So E_corr = −0.042 − (+1)(0.018) = −0.060 eV.

E_defect − E_perfect = −1746.8373 − (−1744.3069) = −2.530 eV.

With the second sampling of k the same atoms gave this.

```
   1 F= -.17468410E+04 E0= -.17468410E+04  d E =-.119824E-21
```

There the difference is −1746.8410 − (−1744.3152) = −2.526 eV. The error bar is √(0.005² + 0.100² + 0.001²), which is rounded to 0.10 eV.

Against the pure elements, with E_F = 0, E_f = −2.530 + (−0.060) + (−10.538) − (−8.558) + (+1)(3.044) = −1.53 ± 0.10 eV. It becomes −1.53 + (0.10) − (−1.14) = −0.29 eV when Ga-rich and −1.53 + (0.10) − (−1.22) = −0.20 eV when Ga-poor.

##### Charge 0

VASP printed this energy after each step of the relaxation, in eV, and then these last iterations.

```
   1 F= -.17414159E+04 E0= -.17414159E+04  d E =-.325125E-07  mag=     0.9967
   1 F= -.17415467E+04 E0= -.17415467E+04  d E =-.174155E+04  mag=     1.0134
   2 F= -.17416706E+04 E0= -.17416706E+04  d E =-.174167E+04  mag=     1.0301
   3 F= -.17417445E+04 E0= -.17417445E+04  d E =-.174174E+04  mag=     1.0070
   4 F= -.17418567E+04 E0= -.17418567E+04  d E =-.174186E+04  mag=     0.9998
   5 F= -.17418942E+04 E0= -.17418942E+04  d E =-.174189E+04  mag=     1.0005
   6 F= -.17419348E+04 E0= -.17419348E+04  d E =-.174193E+04  mag=     1.0041
   7 F= -.17419658E+04 E0= -.17419658E+04  d E =-.174197E+04  mag=     1.0005
   8 F= -.17419906E+04 E0= -.17419906E+04  d E =-.174199E+04  mag=     1.0025
   9 F= -.17420216E+04 E0= -.17420216E+04  d E =-.174202E+04  mag=     0.9984
  10 F= -.17420511E+04 E0= -.17420511E+04  d E =-.174205E+04  mag=     0.9987
  11 F= -.17420748E+04 E0= -.17420748E+04  d E =-.174207E+04  mag=     1.0015
  12 F= -.17420872E+04 E0= -.17420872E+04  d E =-.174209E+04  mag=     1.0001
  13 F= -.17421031E+04 E0= -.17421031E+04  d E =-.174210E+04  mag=     0.9996
  14 F= -.17421148E+04 E0= -.17421148E+04  d E =-.174211E+04  mag=     0.9992
  15 F= -.17421206E+04 E0= -.17421206E+04  d E =-.174212E+04  mag=     0.9989
  16 F= -.17421256E+04 E0= -.17421256E+04  d E =-.174213E+04  mag=     0.9991
  17 F= -.17421273E+04 E0= -.17421273E+04  d E =-.174213E+04  mag=     0.9995
  18 F= -.17421325E+04 E0= -.17421325E+04  d E =-.174213E+04  mag=     0.9999
  19 F= -.17421343E+04 E0= -.17421343E+04  d E =-.174213E+04  mag=     1.0003
  20 F= -.17421379E+04 E0= -.17421379E+04  d E =-.174214E+04  mag=     1.0001
  21 F= -.17421352E+04 E0= -.17421352E+04  d E =-.174214E+04  mag=     1.0000
  22 F= -.17421401E+04 E0= -.17421401E+04  d E =-.174214E+04  mag=     0.9999
  23 F= -.17421405E+04 E0= -.17421405E+04  d E =-.174214E+04  mag=     1.0002
   1 F= -.17421427E+04 E0= -.17421427E+04  d E =-.839543E-14  mag=     1.0000

       N       E                     dE             d eps       ncg     rms          rms(c)
...
DAV:   2    -0.174216137667E+04    0.24245E-01   -0.28800E-01  2312   0.237E+00    0.795E-01
DAV:   3    -0.174214802210E+04    0.13355E-01   -0.49835E-02  2280   0.869E-01    0.614E-01
DAV:   4    -0.174214238860E+04    0.56335E-02   -0.32379E-02  2368   0.104E+00    0.305E-01
DAV:   5    -0.174214288341E+04   -0.49481E-03   -0.23672E-02  2696   0.775E-01    0.345E-01
DAV:   6    -0.174214278626E+04    0.97147E-04   -0.43402E-03  2328   0.337E-01    0.289E-01
DAV:   7    -0.174214265582E+04    0.13045E-03   -0.68609E-04  1232   0.168E-01
   1 F= -.17421427E+04 E0= -.17421427E+04  d E =-.839543E-14  mag=     1.0000

  free  energy   TOTEN  =     -1742.14265582 eV
  energy  without entropy=    -1742.14265582  energy(sigma->0) =    -1742.14265582
```

It has 1 electron more than the nominal charges would give. It started from PET-MAD's structure, with the bonds round one or two ions bent to hold the extra charge, slightly shaken. In 25 steps F fell by 0.73 eV, E0 ended at −1742.1427 eV, and the largest force ended at 0.047 eV/Å. The cell's moment is 1.00 μB. The relaxation and the second sampling of k took 103 min of wall time on 16 CPU cores.

Its atoms are Li 1 to 4, Na 5 to 16, Cu 17 to 27, Zn 28, Ga 29 to 36, Ag 37 to 48 and I 49 to 96. These are the relaxed atoms nearest to the defect, and any others that moved far or hold much spin, with the moments that VASP found in their spheres.

| Atom | From the defect (Å) | Offset x, y, z (Å) | Moved (Å) | Moment (μB) |
|---|---|---|---|---|
| Zn28 (the defect's) | 0.00 | 0.00 0.00 0.00 | 0.17 | 0.00 |
| I66 | 2.58 | −1.81 −0.10 −1.84 | 0.18 | 0.02 |
| I64 | 2.63 | 1.40 2.21 −0.25 | 0.15 | 0.00 |
| I52 | 2.63 | 1.48 −2.17 −0.23 | 0.14 | 0.00 |
| I65 | 2.64 | −1.40 −0.04 2.23 | 0.20 | 0.00 |
| Ga32 | 4.03 | 1.21 −0.14 −3.84 | 0.57 | 0.02 |
| Ga31 | 4.26 | −0.30 2.26 −3.60 | 0.25 | 0.05 |
| Ag37 | 4.28 | 3.18 −2.02 2.03 | 0.17 | 0.00 |
| Ag40 | 4.29 | 3.18 2.11 1.96 | 0.11 | 0.00 |
| Cu22 | 4.33 | −0.01 −4.33 −0.05 | 0.15 | 0.00 |
| Cu20 | 4.36 | 0.16 0.03 4.35 | 0.12 | 0.00 |
| Cu17 | 4.39 | −0.05 4.38 −0.09 | 0.18 | 0.00 |
| Ga29 | 4.40 | −0.57 −2.37 −3.66 | 0.22 | 0.01 |
| Ag46 | 4.40 | −3.08 2.27 2.18 | 0.26 | 0.01 |
| I88 | 5.28 | −4.75 2.29 −0.06 | 0.31 | 0.02 |
| Ga36 | 5.81 | −5.05 0.49 −2.83 | 0.75 | 0.09 |
| Ga30 | 6.15 | 0.63 4.79 −3.80 | 1.11 | 0.09 |
| Ga33 | 7.49 | 6.12 −1.41 −4.09 | 0.93 | 0.10 |

These pairs are much closer than any of their kind in the perfect crystal: Cu–Ga at 2.76 Å.

VASP's levels round the last filled one were these, in eV.

```
 spin component 1
 k-point     1 :       0.2300   -0.2720    0.5000
  band No.  band energies     occupation
    392       3.1380      1.00000
    393       3.1591      1.00000
    394       3.2485      1.00000
    395       3.3193      1.00000
    396       3.3566      1.00000
    397       4.3268      1.00000
    398       5.2802      0.00000
    399       5.3676      0.00000
    400       5.5649      0.00000
    401       5.7401      0.00000
    402       5.8126      0.00000
    403       5.8279      0.00000
 spin component 2
 k-point     1 :       0.2300   -0.2720    0.5000
  band No.  band energies     occupation
    391       3.1233      1.00000
    392       3.1481      1.00000
    393       3.1647      1.00000
    394       3.2968      1.00000
    395       3.3328      1.00000
    396       3.3760      1.00000
    397       4.8370      0.00000
    398       5.3737      0.00000
    399       5.4274      0.00000
    400       5.6061      0.00000
    401       5.7684      0.00000
    402       5.8264      0.00000
```

The mean potential at the atoms differs from the perfect cell's so that +0.011 eV is added to each, and the perfect cell's highest filled level, 3.508 eV, is taken away. The shares are from VASP's projections on the atoms.

| Spin | Band | Level (eV) | Filling | Atoms spanned | Largest shares |
|---|---|---|---|---|---|
| up | 397 | 0.83 | 1.00 | 11 | Ga33 17%, Ga36 15%, Ga30 14% |
| up | 398 | 1.78 | 0.00 | 14.6 | Ga31 12%, Ga33 11%, Ga30 11% |
| down | 396 | −0.12 | 1.00 | 32.4 | Cu25 7%, Cu18 7%, Cu26 5% |
| down | 397 | 1.34 | 0.00 | 11.1 | Ga33 17%, Ga30 15%, Ga36 14% |

E_defect − E_perfect = −1742.1427 − (−1744.3069) = 2.164 eV.

With the second sampling of k the same atoms gave this.

```
   1 F= -.17421421E+04 E0= -.17421421E+04  d E =-.314385E-27  mag=     0.9998
```

There the difference is −1742.1421 − (−1744.3152) = 2.173 eV. The error bar is √(0.009² + 0.004²), which is rounded to 0.01 eV.

Against the pure elements, with E_F = 0, E_f = 2.164 + (−10.538) − (−8.558) = 0.18 ± 0.01 eV. It becomes 0.18 + (0.10) − (−1.14) = 1.42 eV when Ga-rich and 0.18 + (0.10) − (−1.22) = 1.51 eV when Ga-poor.

##### Charge −1

VASP printed this energy after each step of the relaxation, in eV, and then these last iterations.

```
   1 F= -.17371409E+04 E0= -.17371409E+04  d E =-.107090E-11
   1 F= -.17373744E+04 E0= -.17373744E+04  d E =-.173737E+04
   2 F= -.17375731E+04 E0= -.17375731E+04  d E =-.173757E+04
   3 F= -.17376346E+04 E0= -.17376346E+04  d E =-.173763E+04
   4 F= -.17377426E+04 E0= -.17377426E+04  d E =-.173774E+04
   5 F= -.17378054E+04 E0= -.17378054E+04  d E =-.173781E+04
   6 F= -.17378818E+04 E0= -.17378818E+04  d E =-.173788E+04
   7 F= -.17379498E+04 E0= -.17379498E+04  d E =-.173795E+04
   8 F= -.17380238E+04 E0= -.17380238E+04  d E =-.173802E+04
   9 F= -.17380887E+04 E0= -.17380887E+04  d E =-.173809E+04
  10 F= -.17381435E+04 E0= -.17381435E+04  d E =-.173814E+04
  11 F= -.17382217E+04 E0= -.17382217E+04  d E =-.173822E+04
  12 F= -.17382777E+04 E0= -.17382777E+04  d E =-.173828E+04
  13 F= -.17383072E+04 E0= -.17383072E+04  d E =-.173831E+04
  14 F= -.17383643E+04 E0= -.17383643E+04  d E =-.173836E+04
  15 F= -.17383874E+04 E0= -.17383874E+04  d E =-.173839E+04
  16 F= -.17384029E+04 E0= -.17384029E+04  d E =-.173840E+04
  17 F= -.17384186E+04 E0= -.17384186E+04  d E =-.173842E+04
  18 F= -.17384324E+04 E0= -.17384324E+04  d E =-.173843E+04
  19 F= -.17384433E+04 E0= -.17384433E+04  d E =-.173844E+04
  20 F= -.17384546E+04 E0= -.17384546E+04  d E =-.173845E+04
  21 F= -.17384665E+04 E0= -.17384665E+04  d E =-.173847E+04
  22 F= -.17384762E+04 E0= -.17384762E+04  d E =-.173848E+04
  23 F= -.17384808E+04 E0= -.17384808E+04  d E =-.173848E+04
  24 F= -.17384884E+04 E0= -.17384884E+04  d E =-.173849E+04
  25 F= -.17384937E+04 E0= -.17384937E+04  d E =-.173849E+04
  26 F= -.17384982E+04 E0= -.17384982E+04  d E =-.173850E+04
  27 F= -.17385025E+04 E0= -.17385025E+04  d E =-.173850E+04
  28 F= -.17385026E+04 E0= -.17385026E+04  d E =-.173850E+04
  29 F= -.17385058E+04 E0= -.17385058E+04  d E =-.173851E+04
   1 F= -.17385068E+04 E0= -.17385068E+04  d E =-.504212E-25

       N       E                     dE             d eps       ncg     rms          rms(c)
...
DAV:   2    -0.173851986757E+04    0.45061E-01   -0.40627E-01  1172   0.232E+00    0.968E-01
DAV:   3    -0.173850619484E+04    0.13673E-01   -0.81415E-02  1112   0.865E-01    0.641E-01
DAV:   4    -0.173850542497E+04    0.76986E-03   -0.47003E-02  1152   0.102E+00    0.208E-01
DAV:   5    -0.173850654477E+04   -0.11198E-02   -0.15594E-02  1224   0.688E-01    0.402E-01
DAV:   6    -0.173850680032E+04   -0.25555E-03   -0.48078E-03   800   0.286E-01    0.301E-01
DAV:   7    -0.173850676587E+04    0.34447E-04   -0.51024E-04   536   0.120E-01
   1 F= -.17385068E+04 E0= -.17385068E+04  d E =-.504212E-25

  free  energy   TOTEN  =     -1738.50676587 eV
  energy  without entropy=    -1738.50676587  energy(sigma->0) =    -1738.50676587
```

It has 2 electrons more than the nominal charges would give. It started from the neutral state's atoms. In 31 steps F fell by 1.37 eV, E0 ended at −1738.5068 eV, and the largest force ended at 0.032 eV/Å. Its electrons are even in number, and this run had no unpaired spins. The relaxation and the second sampling of k took 83 min of wall time on 16 CPU cores.

Its atoms are Li 1 to 4, Na 5 to 16, Cu 17 to 27, Zn 28, Ga 29 to 36, Ag 37 to 48 and I 49 to 96. These are the relaxed atoms nearest to the defect, and any others that moved far.

| Atom | From the defect (Å) | Offset x, y, z (Å) | Moved (Å) |
|---|---|---|---|
| Zn28 (the defect's) | 0.00 | 0.00 0.00 0.00 | 0.26 |
| I66 | 2.54 | −1.79 −0.09 −1.80 | 0.20 |
| I64 | 2.62 | 1.49 2.14 −0.24 | 0.18 |
| I65 | 2.65 | −1.27 −0.17 2.32 | 0.29 |
| I52 | 2.65 | 1.48 −2.19 −0.20 | 0.22 |
| Ga32 | 3.86 | 0.58 −0.02 −3.81 | 1.12 |
| Cu17 | 4.31 | 0.08 4.31 −0.02 | 0.18 |
| Ag40 | 4.35 | 3.33 2.05 1.90 | 0.10 |
| Ag46 | 4.35 | −2.80 2.17 2.52 | 0.64 |
| Ag37 | 4.37 | 3.21 −2.18 2.01 | 0.13 |
| Ag43 | 4.37 | −3.22 −2.31 1.86 | 0.23 |
| Cu20 | 4.42 | 0.32 −0.08 4.41 | 0.20 |
| Cu22 | 4.53 | 0.19 −4.52 −0.24 | 0.17 |
| Ga29 | 4.68 | 0.95 −2.74 −3.68 | 1.48 |
| Ga31 | 4.76 | −0.17 2.53 −4.02 | 0.60 |
| I54 | 5.04 | −1.92 4.37 −1.63 | 0.40 |
| I88 | 5.16 | −4.69 2.12 0.43 | 0.79 |
| Ga36 | 5.70 | −4.82 1.01 −2.86 | 1.19 |
| Cu25 | 5.92 | −5.89 0.06 −0.53 | 0.46 |
| Ga34 | 5.96 | 1.59 −5.11 −2.63 | 0.97 |
| Ga30 | 6.47 | −0.22 5.12 −3.95 | 2.13 |
| I50 | 6.61 | 3.53 −2.37 −5.06 | 0.32 |
| Ga35 | 6.84 | 5.41 1.98 −3.69 | 0.45 |
| Ga33 | 6.84 | −5.44 −1.23 −3.96 | 1.64 |

These pairs are much closer than any of their kind in the perfect crystal: Cu–Ga at 2.73 Å and Cu–Ga at 2.83 Å.

VASP's levels round the last filled one were these, in eV.

```
 k-point     1 :       0.2300   -0.2720    0.5000
  band No.  band energies     occupation
    392       3.1496      2.00000
    393       3.2111      2.00000
    394       3.2606      2.00000
    395       3.3950      2.00000
    396       3.6927      2.00000
    397       3.8657      2.00000
    398       5.4378      0.00000
    399       5.6243      0.00000
    400       5.6441      0.00000
    401       5.7278      0.00000
    402       5.8367      0.00000
    403       5.9121      0.00000
```

The mean potential at the atoms differs from the perfect cell's so that +0.019 eV is added to each, and the perfect cell's highest filled level, 3.508 eV, is taken away. The shares are from VASP's projections on the atoms.

| Band | Level (eV) | Filling | Atoms spanned | Largest shares |
|---|---|---|---|---|
| 396 | 0.20 | 1.00 | 18.1 | Ga30 10%, Ga34 9%, Ga31 8% |
| 397 | 0.38 | 1.00 | 18 | Ga36 13%, Ga33 7%, Ga34 7% |
| 398 | 1.95 | 0.00 | 28 | Ga29 9%, Ga32 7%, Ga34 6% |

VASP's potentials at the atoms were these, in eV.

```
       1 -29.2695       2 -29.2597       3 -29.2313       4 -29.2401       5 -50.8276
       6 -50.5115       7 -50.7297       8 -50.8080       9 -50.4455      10 -50.7219
      11 -50.8013      12 -50.4031      13 -50.7432      14 -50.8130      15 -50.5582
      16 -50.7343      17 -71.6832      18 -71.9610      19 -72.2575      20 -72.0613
      21 -72.2443      22 -72.0152      23 -71.9386      24 -72.2634      25 -71.8827
      26 -71.8885      27 -72.2632      28 -41.5173      29 -70.8761      30 -70.8602
      31 -70.9027      32 -70.8700      33 -70.8251      34 -70.8062      35 -70.9602
      36 -70.6480      37 -79.5701      38 -79.6865      39 -78.9824      40 -79.5049
      41 -79.6910      42 -79.1053      43 -79.5715      44 -79.6816      45 -79.1064
      46 -79.6675      47 -79.6740      48 -79.0426      49 -97.8818      50 -97.0498
      51 -97.8834      52 -97.6691      53 -97.6056      54 -96.8091      55 -96.5950
      56 -97.3509      57 -96.9628      58 -97.1332      59 -96.9787      60 -97.3155
      61 -97.9106      62 -97.1451      63 -97.8703      64 -97.6251      65 -97.9420
      66 -96.9074      67 -96.7944      68 -97.3425      69 -96.8479      70 -97.1123
      71 -97.0229      72 -97.3131      73 -97.8585      74 -96.7386      75 -97.8516
      76 -97.2965      77 -97.4977      78 -96.8812      79 -96.6683      80 -97.3502
      81 -96.9175      82 -97.1283      83 -97.0361      84 -97.2984      85 -97.8418
      86 -97.0809      87 -97.8087      88 -97.2520      89 -97.3219      90 -96.7590
      91 -96.7648      92 -97.3485      93 -96.9665      94 -97.1249      95 -96.9833
      96 -97.3121
```

The point-charge model gives −0.042 eV for the images. Beyond 5.36 Å the 72 far atoms' potentials differ from the model's by −0.034 V, with a scatter of 0.285 V. So E_corr = −0.042 − (−1)(−0.034) = −0.075 eV.

E_defect − E_perfect = −1738.5068 − (−1744.3069) = 5.800 eV.

With the second sampling of k the same atoms gave this.

```
   1 F= -.17385070E+04 E0= -.17385070E+04  d E =-.353053E-27
```

There the difference is −1738.5070 − (−1744.3152) = 5.808 eV. The error bar is √(0.008² + 0.285² + 0.001²), which is rounded to 0.29 eV.

Against the pure elements, with E_F = 0, E_f = 5.800 + (−0.075) + (−10.538) − (−8.558) + (−1)(3.044) = 0.70 ± 0.29 eV. It becomes 0.70 + (0.10) − (−1.14) = 1.94 eV when Ga-rich and 0.70 + (0.10) − (−1.22) = 2.02 eV when Ga-poor.

##### Its transition levels

Its lowest states cross where E_F = (0.70 − (−1.53))/2 = 1.11 eV, from +1 to −1.

#### The Mg-on-Ga substitute, on site Ga3

##### Charge +1

VASP printed this energy after each step of the relaxation, in eV, and then these last iterations.

```
   1 F= -.17415949E+04 E0= -.17415949E+04  d E =-.130782E-14
   1 F= -.17418181E+04 E0= -.17418181E+04  d E =-.174182E+04
   2 F= -.17419996E+04 E0= -.17419996E+04  d E =-.174200E+04
   3 F= -.17421283E+04 E0= -.17421283E+04  d E =-.174213E+04
   4 F= -.17422247E+04 E0= -.17422247E+04  d E =-.174222E+04
   5 F= -.17422803E+04 E0= -.17422803E+04  d E =-.174228E+04
   6 F= -.17423161E+04 E0= -.17423161E+04  d E =-.174232E+04
   7 F= -.17423275E+04 E0= -.17423275E+04  d E =-.174233E+04
   8 F= -.17423467E+04 E0= -.17423467E+04  d E =-.174235E+04
   9 F= -.17423343E+04 E0= -.17423343E+04  d E =-.174233E+04
  10 F= -.17423576E+04 E0= -.17423576E+04  d E =-.174236E+04
  11 F= -.17423626E+04 E0= -.17423626E+04  d E =-.174236E+04
  12 F= -.17423651E+04 E0= -.17423651E+04  d E =-.174237E+04
  13 F= -.17423678E+04 E0= -.17423678E+04  d E =-.174237E+04
  14 F= -.17423692E+04 E0= -.17423692E+04  d E =-.174237E+04
  15 F= -.17420964E+04 E0= -.17420964E+04  d E =-.174210E+04
  16 F= -.17423474E+04 E0= -.17423474E+04  d E =-.174235E+04
  17 F= -.17423684E+04 E0= -.17423684E+04  d E =-.174237E+04
  18 F= -.17423703E+04 E0= -.17423703E+04  d E =-.174237E+04
  19 F= -.17423216E+04 E0= -.17423216E+04  d E =-.174232E+04
   1 F= -.17423718E+04 E0= -.17423718E+04  d E =-.106151E-36

       N       E                     dE             d eps       ncg     rms          rms(c)
DAV:   1    -0.174237174576E+04   -0.17424E+04   -0.67968E-04   464   0.621E-02    0.483E-02
DAV:   2    -0.174237176431E+04   -0.18552E-04   -0.16721E-04   440   0.489E-02    0.534E-02
DAV:   3    -0.174237176852E+04   -0.42143E-05   -0.72971E-05   416   0.248E-02
   1 F= -.17423718E+04 E0= -.17423718E+04  d E =-.106151E-36

  free  energy   TOTEN  =     -1742.37176852 eV
  energy  without entropy=    -1742.37176852  energy(sigma->0) =    -1742.37176852
```

At this charge every ion could keep its nominal one. It started from the perfect crystal's positions, slightly shaken. In 21 steps F fell by 0.78 eV, E0 ended at −1742.3718 eV, and the largest force ended at 0.049 eV/Å. Its electrons are even in number, and this run had no unpaired spins. The relaxation and the second sampling of k took 86 min of wall time on 16 CPU cores.

Its atoms are Li 1 to 4, Na 5 to 16, Mg 17, Cu 18 to 29, Ga 30 to 36, Ag 37 to 48 and I 49 to 96. These are the relaxed atoms nearest to the defect, and any others that moved far.

| Atom | From the defect (Å) | Offset x, y, z (Å) | Moved (Å) |
|---|---|---|---|
| Mg17 (the defect's) | 0.00 | 0.00 0.00 0.00 | 0.78 |
| I86 | 2.74 | −2.65 0.02 −0.70 | 0.35 |
| I55 | 2.92 | 0.75 2.04 −1.96 | 0.25 |
| I67 | 2.94 | 0.72 −2.07 −1.96 | 0.30 |
| I66 | 2.98 | −0.70 −1.95 2.14 | 0.46 |
| I54 | 3.01 | −0.71 1.96 2.17 | 0.43 |
| Ga31 | 3.80 | 2.59 2.39 1.42 | 0.47 |
| I62 | 3.82 | 3.79 −0.07 −0.43 | 0.24 |
| Ga32 | 3.84 | 2.57 −2.50 1.38 | 0.55 |
| Ag48 | 4.16 | −2.21 −2.22 −2.74 | 0.20 |
| Ga33 | 4.36 | 0.37 4.31 0.59 | 0.18 |
| Ga30 | 4.42 | 0.37 −4.37 0.59 | 0.18 |
| Na9 | 4.53 | 0.75 −0.02 −4.47 | 0.08 |
| Ag45 | 4.53 | −2.83 2.19 −2.78 | 0.26 |

VASP's levels round the last filled one were these, in eV.

```
 k-point     1 :       0.2300   -0.2720    0.5000
  band No.  band energies     occupation
    385       3.2850      2.00000
    386       3.3426      2.00000
    387       3.4102      2.00000
    388       3.4292      2.00000
    389       3.5273      2.00000
    390       3.5912      2.00000
    391       5.2205      0.00000
    392       5.2906      0.00000
    393       5.3354      0.00000
    394       5.4432      0.00000
    395       5.5200      0.00000
    396       5.6132      0.00000
```

The mean potential at the atoms differs from the perfect cell's so that −0.001 eV is added to each, and the perfect cell's highest filled level, 3.508 eV, is taken away. The shares are from VASP's projections on the atoms.

| Band | Level (eV) | Filling | Atoms spanned | Largest shares |
|---|---|---|---|---|
| 390 | 0.08 | 1.00 | 18 | Cu28 10%, Cu22 9%, Cu25 9% |
| 391 | 1.71 | 0.00 | 17.8 | Ga35 11%, Mg17 10%, Ga34 9% |
| 392 | 1.78 | 0.00 | 12.5 | Ga34 15%, Ga30 14%, Ga33 14% |

VASP's potentials at the atoms were these, in eV.

```
       1 -28.8452       2 -28.8393       3 -28.8447       4 -28.8372       5 -50.5235
       6 -50.8250       7 -50.6675       8 -50.5327       9 -50.8138      10 -50.6671
      11 -50.5156      12 -50.7998      13 -50.6556      14 -50.5011      15 -50.7015
      16 -50.6556      17 -42.8467      18 -71.9317      19 -71.5243      20 -71.7342
      21 -71.9195      22 -71.5216      23 -71.7271      24 -71.9266      25 -71.5443
      26 -71.7380      27 -71.8969      28 -71.5325      29 -71.7432      30 -71.4992
      31 -71.4752      32 -71.4507      33 -71.4874      34 -71.6755      35 -71.4486
      36 -71.6550      37 -79.3717      38 -79.1477      39 -79.5032      40 -79.3148
      41 -79.1434      42 -79.5086      43 -79.3633      44 -79.1463      45 -79.6094
      46 -79.3542      47 -79.1507      48 -79.5973      49 -97.3450      50 -97.5946
      51 -97.4663      52 -97.6637      53 -97.4213      54 -97.6054      55 -97.3939
      56 -96.8686      57 -97.2869      58 -96.7437      59 -96.9109      60 -96.8441
      61 -97.3511      62 -97.5599      63 -97.4463      64 -97.4573      65 -97.4172
      66 -97.5776      67 -97.4353      68 -96.8664      69 -97.2602      70 -96.7621
      71 -96.9061      72 -96.8379      73 -97.3703      74 -97.6453      75 -97.4681
      76 -97.6489      77 -97.3879      78 -97.5158      79 -97.1002      80 -96.8649
      81 -97.2673      82 -96.7484      83 -96.8735      84 -96.8357      85 -97.3644
      86 -97.6549      87 -97.4775      88 -97.5779      89 -97.3979      90 -97.4825
      91 -97.0675      92 -96.8681      93 -97.3018      94 -96.7447      95 -96.8613
      96 -96.8353
```

The point-charge model gives −0.042 eV for the images. Beyond 5.36 Å the 73 far atoms' potentials differ from the model's by +0.007 V, with a scatter of 0.056 V. So E_corr = −0.042 − (+1)(0.007) = −0.049 eV.

E_defect − E_perfect = −1742.3718 − (−1744.3069) = 1.935 eV.

With the second sampling of k the same atoms gave this.

```
   1 F= -.17424028E+04 E0= -.17424028E+04  d E =-.131651E-28
```

There the difference is −1742.4028 − (−1744.3152) = 1.912 eV. The error bar is √(0.023² + 0.056² + 0.004²), which is rounded to 0.06 eV.

Against the pure elements, with E_F = 0, E_f = 1.935 + (−0.049) + (−11.032) − (−4.028) + (+1)(3.044) = −2.07 ± 0.06 eV. It becomes −2.07 + (−0.64) − (−2.79) = 0.08 eV when Ga-rich and −2.07 + (−0.81) − (−2.87) = −0.01 eV when Ga-poor.

##### Charge 0

VASP printed this energy after each step of the relaxation, in eV, and then these last iterations.

```
   1 F= -.17369247E+04 E0= -.17369247E+04  d E =-.710823E-15  mag=     0.9984
   1 F= -.17375629E+04 E0= -.17375629E+04  d E =-.173756E+04  mag=     1.0025
   2 F= -.17377426E+04 E0= -.17377426E+04  d E =-.173774E+04  mag=     1.0021
   3 F= -.17377878E+04 E0= -.17377878E+04  d E =-.173779E+04  mag=     1.0008
   4 F= -.17378273E+04 E0= -.17378273E+04  d E =-.173783E+04  mag=     0.9994
   5 F= -.17378481E+04 E0= -.17378481E+04  d E =-.173785E+04  mag=     0.9973
   6 F= -.17378632E+04 E0= -.17378632E+04  d E =-.173786E+04  mag=     0.9994
   7 F= -.17378677E+04 E0= -.17378677E+04  d E =-.173787E+04  mag=     1.0016
   8 F= -.17378810E+04 E0= -.17378810E+04  d E =-.173788E+04  mag=     1.0002
   9 F= -.17378861E+04 E0= -.17378861E+04  d E =-.173789E+04  mag=     1.0002
  10 F= -.17378898E+04 E0= -.17378898E+04  d E =-.173789E+04  mag=     1.0003
  11 F= -.17378902E+04 E0= -.17378902E+04  d E =-.173789E+04  mag=     1.0004
  12 F= -.17378935E+04 E0= -.17378935E+04  d E =-.173789E+04  mag=     1.0001
  13 F= -.17378893E+04 E0= -.17378893E+04  d E =-.173789E+04  mag=     0.9996
  14 F= -.17378955E+04 E0= -.17378955E+04  d E =-.173790E+04  mag=     0.9999
  15 F= -.17378966E+04 E0= -.17378966E+04  d E =-.173790E+04  mag=     1.0003
   1 F= -.17378986E+04 E0= -.17378986E+04  d E =-.307104E-12  mag=     1.0000

       N       E                     dE             d eps       ncg     rms          rms(c)
DAV:   1    -0.173794041551E+04   -0.17379E+04   -0.29128E+00  1848   0.317E+00    0.265E+00
DAV:   2    -0.173791368221E+04    0.26733E-01   -0.23044E-01  2208   0.131E+00    0.728E-01
DAV:   3    -0.173790063887E+04    0.13043E-01   -0.40710E-02  2232   0.703E-01    0.493E-01
DAV:   4    -0.173789792665E+04    0.27122E-02   -0.29384E-02  2328   0.653E-01    0.207E-01
DAV:   5    -0.173789867778E+04   -0.75112E-03   -0.13844E-02  2472   0.646E-01    0.341E-01
DAV:   6    -0.173789856693E+04    0.11085E-03   -0.17482E-03  1672   0.241E-01
   1 F= -.17378986E+04 E0= -.17378986E+04  d E =-.307104E-12  mag=     1.0000

  free  energy   TOTEN  =     -1737.89856693 eV
  energy  without entropy=    -1737.89856693  energy(sigma->0) =    -1737.89856693
```

It has 1 electron more than the nominal charges would give. It started from PET-MAD's structure, with the bonds round one or two ions bent to hold the extra charge, slightly shaken. In 17 steps F fell by 0.97 eV, E0 ended at −1737.8986 eV, and the largest force ended at 0.024 eV/Å. The cell's moment is 1.00 μB. The relaxation and the second sampling of k took 40 min of wall time on 16 CPU cores.

Its atoms are Li 1 to 4, Na 5 to 16, Mg 17, Cu 18 to 29, Ga 30 to 36, Ag 37 to 48 and I 49 to 96. These are the relaxed atoms nearest to the defect, and any others that moved far or hold much spin, with the moments that VASP found in their spheres.

| Atom | From the defect (Å) | Offset x, y, z (Å) | Moved (Å) | Moment (μB) |
|---|---|---|---|---|
| Mg17 (the defect's) | 0.00 | 0.00 0.00 0.00 | 0.61 | 0.07 |
| I86 | 2.74 | −2.61 0.14 −0.81 | 0.27 | 0.00 |
| Ga31 | 2.95 | 2.18 1.70 1.03 | 0.60 | 0.11 |
| Ga32 | 3.02 | 2.33 −1.64 1.01 | 0.46 | 0.08 |
| I66 | 3.02 | −0.90 −1.97 2.11 | 0.20 | 0.01 |
| I67 | 3.03 | 0.70 −1.96 −2.20 | 0.24 | 0.01 |
| I54 | 3.19 | −0.89 2.21 2.13 | 0.20 | 0.01 |
| I55 | 3.19 | 0.71 2.18 −2.22 | 0.16 | 0.01 |
| I62 | 4.20 | 4.12 0.07 −0.81 | 0.20 | 0.00 |
| Ag48 | 4.20 | −2.32 −2.11 −2.80 | 0.26 | 0.00 |
| Ga30 | 4.32 | 0.23 −4.29 0.48 | 0.09 | 0.01 |
| Ga33 | 4.48 | 0.22 4.45 0.45 | 0.11 | 0.01 |
| Ag45 | 4.54 | −2.69 2.33 −2.82 | 0.08 | 0.00 |
| I64 | 4.55 | 2.31 0.10 3.92 | 0.09 | 0.00 |

VASP's levels round the last filled one were these, in eV.

```
 spin component 1
 k-point     1 :       0.2300   -0.2720    0.5000
  band No.  band energies     occupation
    386       3.2384      1.00000
    387       3.2749      1.00000
    388       3.3183      1.00000
    389       3.4610      1.00000
    390       3.4849      1.00000
    391       3.9589      1.00000
    392       5.4440      0.00000
    393       5.5157      0.00000
    394       5.5799      0.00000
    395       5.7194      0.00000
    396       5.8270      0.00000
    397       5.8621      0.00000
 spin component 2
 k-point     1 :       0.2300   -0.2720    0.5000
  band No.  band energies     occupation
    385       3.2002      1.00000
    386       3.2413      1.00000
    387       3.2782      1.00000
    388       3.3205      1.00000
    389       3.4644      1.00000
    390       3.4922      1.00000
    391       4.8004      0.00000
    392       5.4769      0.00000
    393       5.5631      0.00000
    394       5.6010      0.00000
    395       5.7616      0.00000
    396       5.8388      0.00000
```

The mean potential at the atoms differs from the perfect cell's so that +0.006 eV is added to each, and the perfect cell's highest filled level, 3.508 eV, is taken away. The shares are from VASP's projections on the atoms.

| Spin | Band | Level (eV) | Filling | Atoms spanned | Largest shares |
|---|---|---|---|---|---|
| up | 391 | 0.46 | 1.00 | 11.5 | Ga31 21%, Ga32 15%, Mg17 9% |
| up | 392 | 1.94 | 0.00 | 15.1 | Ga34 16%, Ga35 10%, Ga36 10% |
| down | 390 | −0.01 | 1.00 | 21 | Cu25 9%, Cu28 9%, Cu19 8% |
| down | 391 | 1.30 | 0.00 | 9.2 | Ga31 23%, Ga32 19%, Mg17 10% |

E_defect − E_perfect = −1737.8986 − (−1744.3069) = 6.408 eV.

With the second sampling of k the same atoms gave this.

```
   1 F= -.17379148E+04 E0= -.17379148E+04  d E =-.456855E-12  mag=     0.9861
```

There the difference is −1737.9148 − (−1744.3152) = 6.400 eV. The error bar is √(0.008² + 0.002²), which is rounded to 0.01 eV.

Against the pure elements, with E_F = 0, E_f = 6.408 + (−11.032) − (−4.028) = −0.60 ± 0.01 eV. It becomes −0.60 + (−0.64) − (−2.79) = 1.56 eV when Ga-rich and −0.60 + (−0.81) − (−2.87) = 1.47 eV when Ga-poor.

##### Charge −1

VASP printed this energy after each step of the relaxation, in eV, and then these last iterations.

```
   1 F= -.17329554E+04 E0= -.17329554E+04  d E =-.214935E-15
   1 F= -.17331543E+04 E0= -.17331543E+04  d E =-.173315E+04
   2 F= -.17332545E+04 E0= -.17332545E+04  d E =-.173325E+04
   3 F= -.17332763E+04 E0= -.17332763E+04  d E =-.173328E+04
   4 F= -.17332914E+04 E0= -.17332914E+04  d E =-.173329E+04
   5 F= -.17333047E+04 E0= -.17333047E+04  d E =-.173330E+04
   6 F= -.17333153E+04 E0= -.17333153E+04  d E =-.173332E+04
   7 F= -.17333295E+04 E0= -.17333295E+04  d E =-.173333E+04
   8 F= -.17333400E+04 E0= -.17333400E+04  d E =-.173334E+04
   9 F= -.17333729E+04 E0= -.17333729E+04  d E =-.173337E+04
  10 F= -.17334227E+04 E0= -.17334227E+04  d E =-.173342E+04
  11 F= -.17334914E+04 E0= -.17334914E+04  d E =-.173349E+04
  12 F= -.17335631E+04 E0= -.17335631E+04  d E =-.173356E+04
  13 F= -.17336483E+04 E0= -.17336483E+04  d E =-.173365E+04
  14 F= -.17336984E+04 E0= -.17336984E+04  d E =-.173370E+04
  15 F= -.17337344E+04 E0= -.17337344E+04  d E =-.173373E+04
  16 F= -.17337647E+04 E0= -.17337647E+04  d E =-.173376E+04
  17 F= -.17338055E+04 E0= -.17338055E+04  d E =-.173381E+04
  18 F= -.17338254E+04 E0= -.17338254E+04  d E =-.173383E+04
  19 F= -.17338461E+04 E0= -.17338461E+04  d E =-.173385E+04
  20 F= -.17338631E+04 E0= -.17338631E+04  d E =-.173386E+04
  21 F= -.17338741E+04 E0= -.17338741E+04  d E =-.173387E+04
  22 F= -.17338836E+04 E0= -.17338836E+04  d E =-.173388E+04
  23 F= -.17338943E+04 E0= -.17338943E+04  d E =-.173389E+04
  24 F= -.17339035E+04 E0= -.17339035E+04  d E =-.173390E+04
  25 F= -.17339135E+04 E0= -.17339135E+04  d E =-.173391E+04
  26 F= -.17339211E+04 E0= -.17339211E+04  d E =-.173392E+04
  27 F= -.17339251E+04 E0= -.17339251E+04  d E =-.173393E+04
  28 F= -.17339286E+04 E0= -.17339286E+04  d E =-.173393E+04
  29 F= -.17339321E+04 E0= -.17339321E+04  d E =-.173393E+04
  30 F= -.17339357E+04 E0= -.17339357E+04  d E =-.173394E+04
  31 F= -.17339378E+04 E0= -.17339378E+04  d E =-.173394E+04
  32 F= -.17339403E+04 E0= -.17339403E+04  d E =-.173394E+04
  33 F= -.17339367E+04 E0= -.17339367E+04  d E =-.173394E+04
  34 F= -.17339419E+04 E0= -.17339419E+04  d E =-.173394E+04
  35 F= -.17339420E+04 E0= -.17339420E+04  d E =-.173394E+04
   1 F= -.17339437E+04 E0= -.17339437E+04  d E =-.343419E-34
   1 F= -.17339033E+04 E0= -.17339033E+04  d E =-.184472E-34
   1 F= -.17339434E+04 E0= -.17339434E+04  d E =-.999774E-35

       N       E                     dE             d eps       ncg     rms          rms(c)
...
DAV:   8    -0.173394661314E+04   -0.12099E-02   -0.81916E-02  1224   0.189E+00    0.988E-01
DAV:   9    -0.173394533858E+04    0.12746E-02   -0.27929E-02  1168   0.113E+00    0.106E+00
DAV:  10    -0.173394455899E+04    0.77959E-03   -0.35598E-03  1104   0.164E-01    0.895E-01
DAV:  11    -0.173394393112E+04    0.62787E-03   -0.95760E-04   680   0.193E-01    0.645E-01
DAV:  12    -0.173394335059E+04    0.58053E-03   -0.42175E-03  1104   0.188E-01    0.214E-01
DAV:  13    -0.173394339314E+04   -0.42546E-04   -0.12068E-03   656   0.191E-01
   1 F= -.17339434E+04 E0= -.17339434E+04  d E =-.999774E-35

  free  energy   TOTEN  =     -1733.94339314 eV
  energy  without entropy=    -1733.94339314  energy(sigma->0) =    -1733.94339314
```

It has 2 electrons more than the nominal charges would give. It started from the neutral state's atoms. In 39 steps F fell by 0.99 eV, E0 ended at −1733.9434 eV, and the largest force ended at 0.032 eV/Å. Its electrons are even in number, and this run had no unpaired spins. The relaxation and the second sampling of k took 100 min of wall time on 16 CPU cores.

Its atoms are Li 1 to 4, Na 5 to 16, Mg 17, Cu 18 to 29, Ga 30 to 36, Ag 37 to 48 and I 49 to 96. These are the relaxed atoms nearest to the defect, and any others that moved far.

| Atom | From the defect (Å) | Offset x, y, z (Å) | Moved (Å) |
|---|---|---|---|
| Mg17 (the defect's) | 0.00 | 0.00 0.00 0.00 | 1.09 |
| Ga31 | 2.63 | 1.58 2.08 0.37 | 1.35 |
| I66 | 2.76 | −1.04 −1.31 2.20 | 0.11 |
| I86 | 2.77 | −2.43 0.89 −0.98 | 0.17 |
| I67 | 2.90 | 0.79 −1.21 −2.51 | 0.09 |
| Ga32 | 3.05 | 2.69 −1.23 0.75 | 0.40 |
| Ga30 | 3.66 | 0.25 −3.59 0.65 | 0.27 |
| I54 | 3.85 | −1.00 3.07 2.10 | 0.11 |
| I55 | 4.10 | 0.82 3.13 −2.53 | 0.13 |
| Ag48 | 4.19 | −2.71 −1.28 −2.93 | 0.65 |
| I74 | 4.21 | −2.25 −3.43 −0.91 | 0.11 |
| Cu21 | 4.22 | 0.83 −1.14 3.98 | 0.10 |
| I62 | 4.34 | 4.14 1.01 −0.79 | 0.23 |
| I64 | 4.47 | 2.21 1.02 3.75 | 0.10 |
| Ag45 | 4.81 | −2.22 3.19 −2.84 | 0.43 |
| Ag42 | 4.87 | 3.83 −1.19 −2.77 | 0.43 |
| Ga33 | 4.88 | 1.54 4.59 0.59 | 1.49 |
| Ga34 | 5.28 | −3.85 3.40 1.23 | 0.49 |
| Ga36 | 5.37 | −5.10 −1.56 0.61 | 1.17 |
| Ga35 | 5.42 | −5.28 1.09 0.48 | 0.76 |
| Ag39 | 5.99 | 4.22 3.10 −2.90 | 0.58 |

These pairs are much closer than any of their kind in the perfect crystal: Ga–Ga at 2.52 Å.

VASP's levels round the last filled one were these, in eV.

```
 k-point     1 :       0.2300   -0.2720    0.5000
  band No.  band energies     occupation
    386       3.2937      2.00000
    387       3.3119      2.00000
    388       3.3921      2.00000
    389       3.4463      2.00000
    390       3.4908      2.00000
    391       4.0730      2.00000
    392       5.3752      0.00000
    393       5.6238      0.00000
    394       5.6554      0.00000
    395       5.7087      0.00000
    396       5.8099      0.00000
    397       5.9757      0.00000
```

The mean potential at the atoms differs from the perfect cell's so that +0.015 eV is added to each, and the perfect cell's highest filled level, 3.508 eV, is taken away. The shares are from VASP's projections on the atoms.

| Band | Level (eV) | Filling | Atoms spanned | Largest shares |
|---|---|---|---|---|
| 391 | 0.58 | 1.00 | 11.5 | Ga36 16%, Ga33 13%, Ga35 13% |
| 392 | 1.88 | 0.00 | 17 | Ga34 12%, Ga35 12%, Ga36 11% |

VASP's potentials at the atoms were these, in eV.

```
       1 -29.2862       2 -29.2796       3 -29.2771       4 -29.2831       5 -50.8693
       6 -50.6665       7 -50.8575       8 -50.8769       9 -50.6598      10 -50.8351
      11 -50.8695      12 -50.6296      13 -50.8118      14 -50.8563      15 -50.5642
      16 -50.8105      17 -41.4352      18 -71.5027      19 -71.8166      20 -72.1525
      21 -71.5799      22 -71.8203      23 -72.1531      24 -71.6814      25 -71.8171
      26 -72.1578      27 -71.6647      28 -71.8254      29 -72.1602      30 -70.9995
      31 -70.7396      32 -71.1223      33 -70.9097      34 -71.0170      35 -70.8683
      36 -70.8176      37 -79.4184      38 -79.6293      39 -79.2011      40 -79.3833
      41 -79.6315      42 -79.1786      43 -79.4210      44 -79.6317      45 -79.1394
      46 -79.4186      47 -79.6318      48 -79.2664      49 -97.7694      50 -96.8187
      51 -97.7257      52 -97.3222      53 -97.4571      54 -96.6587      55 -96.8433
      56 -97.3204      57 -97.0282      58 -97.1494      59 -97.0916      60 -97.3115
      61 -97.7790      62 -97.0875      63 -97.7207      64 -97.2534      65 -97.4553
      66 -97.1176      67 -97.0619      68 -97.3170      69 -97.0955      70 -97.1515
      71 -97.0780      72 -97.2998      73 -97.7749      74 -97.1735      75 -97.7294
      76 -97.3704      77 -97.3966      78 -96.7360      79 -96.5969      80 -97.3111
      81 -97.1400      82 -97.1496      83 -97.0541      84 -97.2984      85 -97.7761
      86 -97.0930      87 -97.7234      88 -97.3302      89 -97.4489      90 -96.8585
      91 -96.8356      92 -97.3136      93 -96.9957      94 -97.1483      95 -97.0492
      96 -97.3041
```

The point-charge model gives −0.042 eV for the images. Beyond 5.36 Å the 75 far atoms' potentials differ from the model's by +0.041 V, with a scatter of 0.117 V. So E_corr = −0.042 − (−1)(0.041) = −0.001 eV.

E_defect − E_perfect = −1733.9434 − (−1744.3069) = 10.364 eV.

With the second sampling of k the same atoms gave this.

```
   1 F= -.17339309E+04 E0= -.17339309E+04  d E =-.285025E-36
```

There the difference is −1733.9309 − (−1744.3152) = 10.384 eV. The error bar is √(0.021² + 0.117² + 0.002²), which is rounded to 0.12 eV.

Against the pure elements, with E_F = 0, E_f = 10.364 + (−0.001) + (−11.032) − (−4.028) + (−1)(3.044) = 0.31 ± 0.12 eV. It becomes 0.31 + (−0.64) − (−2.79) = 2.47 eV when Ga-rich and 0.31 + (−0.81) − (−2.87) = 2.38 eV when Ga-poor.

##### Its transition levels

Its lowest states cross where E_F = (0.31 − (−2.07))/2 = 1.19 eV, from +1 to −1.

#### The H interstitial, from void 7

##### Charge +1, started as a proton on I

VASP printed this energy after each step of the relaxation, in eV, and then these last iterations.

```
   1 F= -.17494671E+04 E0= -.17494671E+04  d E =-.193706E-23
   1 F= -.17496662E+04 E0= -.17496662E+04  d E =-.174967E+04
   2 F= -.17496599E+04 E0= -.17496599E+04  d E =-.174966E+04
   3 F= -.17498971E+04 E0= -.17498971E+04  d E =-.174990E+04
   4 F= -.17499664E+04 E0= -.17499664E+04  d E =-.174997E+04
   5 F= -.17500452E+04 E0= -.17500452E+04  d E =-.175005E+04
   6 F= -.17500735E+04 E0= -.17500735E+04  d E =-.175007E+04
   7 F= -.17501099E+04 E0= -.17501099E+04  d E =-.175011E+04
   8 F= -.17501392E+04 E0= -.17501392E+04  d E =-.175014E+04
   9 F= -.17501665E+04 E0= -.17501665E+04  d E =-.175017E+04
  10 F= -.17501881E+04 E0= -.17501881E+04  d E =-.175019E+04
  11 F= -.17502175E+04 E0= -.17502175E+04  d E =-.175022E+04
  12 F= -.17502558E+04 E0= -.17502558E+04  d E =-.175026E+04
  13 F= -.17502840E+04 E0= -.17502840E+04  d E =-.175028E+04
  14 F= -.17503106E+04 E0= -.17503106E+04  d E =-.175031E+04
  15 F= -.17503632E+04 E0= -.17503632E+04  d E =-.175036E+04
  16 F= -.17503972E+04 E0= -.17503972E+04  d E =-.175040E+04
  17 F= -.17504328E+04 E0= -.17504328E+04  d E =-.175043E+04
  18 F= -.17504745E+04 E0= -.17504745E+04  d E =-.175047E+04
  19 F= -.17504609E+04 E0= -.17504609E+04  d E =-.175046E+04
  20 F= -.17505086E+04 E0= -.17505086E+04  d E =-.175051E+04
  21 F= -.17505173E+04 E0= -.17505173E+04  d E =-.175052E+04
  22 F= -.17505288E+04 E0= -.17505288E+04  d E =-.175053E+04
  23 F= -.17505262E+04 E0= -.17505262E+04  d E =-.175053E+04
  24 F= -.17505429E+04 E0= -.17505429E+04  d E =-.175054E+04
  25 F= -.17505468E+04 E0= -.17505468E+04  d E =-.175055E+04
  26 F= -.17505514E+04 E0= -.17505514E+04  d E =-.175055E+04
  27 F= -.17505314E+04 E0= -.17505314E+04  d E =-.175053E+04
  28 F= -.17505572E+04 E0= -.17505572E+04  d E =-.175056E+04
  29 F= -.17505588E+04 E0= -.17505588E+04  d E =-.175056E+04
  30 F= -.17505545E+04 E0= -.17505545E+04  d E =-.175055E+04
  31 F= -.17505593E+04 E0= -.17505593E+04  d E =-.175056E+04
  32 F= -.17505523E+04 E0= -.17505523E+04  d E =-.175055E+04
  33 F= -.17505602E+04 E0= -.17505602E+04  d E =-.175056E+04
  34 F= -.17505535E+04 E0= -.17505535E+04  d E =-.175055E+04
  35 F= -.17505619E+04 E0= -.17505619E+04  d E =-.175056E+04
   1 F= -.17505623E+04 E0= -.17505623E+04  d E =-.324597E-13

       N       E                     dE             d eps       ncg     rms          rms(c)
...
DAV:   2    -0.175055729424E+04    0.74091E-01   -0.72024E-01  1168   0.251E+00    0.127E+00
DAV:   3    -0.175055759147E+04   -0.29723E-03   -0.93386E-02  1208   0.114E+00    0.933E-01
DAV:   4    -0.175056081304E+04   -0.32216E-02   -0.50604E-02  1192   0.124E+00    0.276E-01
DAV:   5    -0.175056229144E+04   -0.14784E-02   -0.23003E-02  1272   0.117E+00    0.441E-01
DAV:   6    -0.175056237191E+04   -0.80465E-04   -0.39355E-03   976   0.386E-01    0.344E-01
DAV:   7    -0.175056230724E+04    0.64668E-04   -0.68040E-04   560   0.159E-01
   1 F= -.17505623E+04 E0= -.17505623E+04  d E =-.324597E-13

  free  energy   TOTEN  =     -1750.56230724 eV
  energy  without entropy=    -1750.56230724  energy(sigma->0) =    -1750.56230724
```

At this charge every ion could keep its nominal one. It started from the perfect crystal's positions. In 37 steps F fell by 1.10 eV, E0 ended at −1750.5623 eV, and the largest force ended at 0.047 eV/Å. Its electrons are even in number, and this run had no unpaired spins. The relaxation and the second sampling of k took 97 min of wall time on 16 CPU cores.

Its atoms are H 1, Li 2 to 5, Na 6 to 17, Cu 18 to 29, Ga 30 to 37, Ag 38 to 49 and I 50 to 97. These are the relaxed atoms nearest to the defect, and any others that moved far.

| Atom | From the defect (Å) | Offset x, y, z (Å) | Moved (Å) |
|---|---|---|---|
| H1 (the defect's) | 0.00 | 0.00 0.00 0.00 |  |
| I78 | 1.68 | 0.15 1.68 −0.01 | 0.16 |
| I90 | 2.45 | 0.13 −2.44 0.00 | 0.27 |
| Cu25 | 3.22 | 1.71 1.70 2.14 | 0.03 |
| Cu24 | 3.24 | 1.64 1.70 −2.23 | 0.09 |
| Ag41 | 3.60 | −2.88 −2.16 −0.14 | 2.17 |
| Cu27 | 3.82 | 1.68 −2.66 −2.17 | 0.09 |
| Cu28 | 3.83 | 1.79 −2.69 2.06 | 0.08 |
| I64 | 3.83 | −3.12 −0.43 2.18 | 0.05 |
| I88 | 3.85 | 3.15 −0.46 2.17 | 0.04 |
| I89 | 3.92 | 3.05 −0.45 −2.41 | 0.10 |
| I65 | 4.08 | −3.24 −0.45 −2.43 | 0.08 |
| I79 | 4.37 | −0.23 1.70 −4.02 | 0.07 |
| I74 | 4.42 | −0.01 1.69 4.08 | 0.02 |
| Ag44 | 4.71 | 3.44 −3.22 −0.16 | 2.08 |
| I66 | 5.74 | 0.15 5.74 0.00 | 0.35 |
| Ga35 | 6.68 | 3.05 1.69 −5.70 | 0.30 |
| Ga31 | 7.01 | −3.41 1.68 −5.88 | 0.56 |
| Ga37 | 7.04 | 2.93 −2.66 −5.82 | 0.37 |
| Ga33 | 7.20 | −3.33 −2.67 −5.80 | 0.37 |

These pairs are much closer than any of their kind in the perfect crystal: Ag–Ag at 2.92 Å and Ag–Ag at 2.93 Å.

VASP's levels round the last filled one were these, in eV.

```
 k-point     1 :       0.2300   -0.2720    0.5000
  band No.  band energies     occupation
    391       3.1189      2.00000
    392       3.1626      2.00000
    393       3.1924      2.00000
    394       3.2297      2.00000
    395       3.3013      2.00000
    396       3.3445      2.00000
    397       5.0989      0.00000
    398       5.3776      0.00000
    399       5.4329      0.00000
    400       5.5173      0.00000
    401       5.5830      0.00000
    402       5.8328      0.00000
```

The mean potential at the atoms differs from the perfect cell's so that +0.014 eV is added to each, and the perfect cell's highest filled level, 3.508 eV, is taken away. The shares are from VASP's projections on the atoms.

| Band | Level (eV) | Filling | Atoms spanned | Largest shares |
|---|---|---|---|---|
| 396 | −0.15 | 1.00 | 17.9 | Cu19 16%, Cu18 9%, Cu29 7% |
| 397 | 1.61 | 0.00 | 16.8 | Ag41 15%, Ag44 14%, Ag47 4% |

VASP's potentials at the atoms were these, in eV.

```
       1 -37.2899       2 -28.8790       3 -28.8647       4 -28.8708       5 -28.8700
       6 -50.4867       7 -50.5332       8 -50.5733       9 -50.4867      10 -50.5292
      11 -50.5699      12 -50.4857      13 -50.5318      14 -50.5726      15 -50.4863
      16 -50.5322      17 -50.5716      18 -71.7077      19 -71.7613      20 -71.9451
      21 -72.0181      22 -72.0254      23 -71.9214      24 -71.9426      25 -71.9683
      26 -71.9343      27 -72.0471      28 -72.0542      29 -71.9266      30 -71.3614
      31 -71.3489      32 -71.3453      33 -71.3690      34 -71.3461      35 -71.4454
      36 -71.3489      37 -71.3591      38 -79.7994      39 -79.2645      40 -79.3546
      41 -79.8561      42 -79.2580      43 -79.3632      44 -79.8371      45 -79.2681
      46 -79.3677      47 -79.7480      48 -79.2591      49 -79.3571      50 -97.5260
      51 -97.4589      52 -97.7795      53 -97.5410      54 -97.6001      55 -97.4081
      56 -96.9239      57 -96.9564      58 -97.0972      59 -96.7563      60 -96.7839
      61 -96.9050      62 -97.5269      63 -97.4694      64 -97.6239      65 -97.3224
      66 -97.7038      67 -97.3524      68 -96.9344      69 -96.9457      70 -97.0854
      71 -96.7623      72 -96.7656      73 -96.9210      74 -97.5434      75 -97.4705
      76 -97.6219      77 -97.3431      78 -98.4571      79 -97.3921      80 -96.9145
      81 -96.9575      82 -97.0818      83 -96.7601      84 -96.7672      85 -96.9045
      86 -97.5216      87 -97.4448      88 -97.7787      89 -97.5170      90 -97.8672
      91 -97.3528      92 -96.9365      93 -96.9465      94 -97.0914      95 -96.7705
      96 -96.7706      97 -96.9280
```

The point-charge model gives −0.042 eV for the images. Beyond 5.36 Å the 77 far atoms' potentials differ from the model's by +0.002 V, with a scatter of 0.083 V. So E_corr = −0.042 − (+1)(0.002) = −0.043 eV.

E_defect − E_perfect = −1750.5623 − (−1744.3069) = −6.255 eV.

With the second sampling of k the same atoms gave this.

```
   1 F= -.17505666E+04 E0= -.17505666E+04  d E =-.266516E-30
```

There the difference is −1750.5666 − (−1744.3152) = −6.251 eV. The error bar is √(0.004² + 0.083² + 0.001²), which is rounded to 0.08 eV.

Against the pure elements, with E_F = 0, E_f = −6.255 + (−0.043) − (−3.397) + (+1)(3.044) = 0.14 ± 0.08 eV. It becomes 0.14 − (0.00) = 0.14 eV when Ga-rich and 0.14 − (0.00) = 0.14 eV when Ga-poor.

##### Charge +1, another start

VASP printed this energy after each step of the relaxation, in eV, and then these last iterations.

```
   1 F= -.17499598E+04 E0= -.17499589E+04  d E =-.184466E-02
   1 F= -.17501527E+04 E0= -.17501522E+04  d E =-.175015E+04
   2 F= -.17502553E+04 E0= -.17502553E+04  d E =-.175026E+04
   3 F= -.17502852E+04 E0= -.17502852E+04  d E =-.175029E+04
   4 F= -.17503155E+04 E0= -.17503155E+04  d E =-.175032E+04
   5 F= -.17503023E+04 E0= -.17503023E+04  d E =-.175030E+04
   6 F= -.17503448E+04 E0= -.17503448E+04  d E =-.175034E+04
   7 F= -.17503409E+04 E0= -.17503409E+04  d E =-.175034E+04
   8 F= -.17503631E+04 E0= -.17503631E+04  d E =-.175036E+04
   9 F= -.17503695E+04 E0= -.17503695E+04  d E =-.175037E+04
  10 F= -.17503771E+04 E0= -.17503771E+04  d E =-.175038E+04
  11 F= -.17503762E+04 E0= -.17503762E+04  d E =-.175038E+04
  12 F= -.17503866E+04 E0= -.17503866E+04  d E =-.175039E+04
  13 F= -.17503884E+04 E0= -.17503884E+04  d E =-.175039E+04
  14 F= -.17503902E+04 E0= -.17503902E+04  d E =-.175039E+04
  15 F= -.17503798E+04 E0= -.17503798E+04  d E =-.175038E+04
  16 F= -.17503898E+04 E0= -.17503898E+04  d E =-.175039E+04
  17 F= -.17503864E+04 E0= -.17503864E+04  d E =-.175039E+04
  18 F= -.17503915E+04 E0= -.17503915E+04  d E =-.175039E+04
  19 F= -.17503877E+04 E0= -.17503877E+04  d E =-.175039E+04
   1 F= -.17503877E+04 E0= -.17503877E+04  d E =-.107433E-08

       N       E                     dE             d eps       ncg     rms          rms(c)
DAV:   1    -0.175038771535E+04   -0.17504E+04   -0.84925E-05   440   0.135E-01    0.159E-02
DAV:   2    -0.175038771499E+04    0.36143E-06   -0.13041E-04   432   0.126E-01    0.145E-02
DAV:   3    -0.175038771490E+04    0.92114E-07   -0.61537E-05   432   0.610E-02    0.838E-03
DAV:   4    -0.175038771758E+04   -0.26824E-05   -0.35861E-05   432   0.232E-02
   1 F= -.17503877E+04 E0= -.17503877E+04  d E =-.107433E-08

  free  energy   TOTEN  =     -1750.38771758 eV
  energy  without entropy=    -1750.38771758  energy(sigma->0) =    -1750.38771758
```

It started from PET-MAD's structure, slightly shaken. In 21 steps F fell by 0.43 eV, E0 ended at −1750.3877 eV, and the largest force ended at 0.049 eV/Å. Its electrons are even in number, and this run had no unpaired spins. The relaxation and the second sampling of k took 79 min of wall time on 16 CPU cores.

Its atoms are H 1, Li 2 to 5, Na 6 to 17, Cu 18 to 29, Ga 30 to 37, Ag 38 to 49 and I 50 to 97. These are the relaxed atoms nearest to the defect, and any others that moved far.

| Atom | From the defect (Å) | Offset x, y, z (Å) | Moved (Å) |
|---|---|---|---|
| H1 (the defect's) | 0.00 | 0.00 0.00 0.00 |  |
| Cu18 | 1.63 | −1.30 0.01 −0.98 | 1.12 |
| Ag41 | 1.86 | 0.83 −1.65 0.23 | 0.54 |
| Ag44 | 1.87 | 0.82 1.66 0.25 | 0.53 |
| I78 | 3.14 | 3.12 0.01 0.39 | 0.34 |
| I77 | 3.17 | −0.79 2.32 −2.01 | 0.19 |
| I65 | 3.17 | −0.81 −2.32 −2.01 | 0.18 |
| Cu19 | 3.47 | −2.11 0.01 2.75 | 0.20 |
| I64 | 3.47 | −0.71 −2.20 2.60 | 0.08 |
| I76 | 3.49 | −0.72 2.22 2.60 | 0.11 |
| I54 | 3.52 | −3.49 0.00 0.50 | 0.11 |
| I79 | 4.22 | 2.28 0.00 −3.55 | 0.08 |
| Cu24 | 4.75 | 4.33 0.00 −1.96 | 0.19 |
| I90 | 4.84 | 2.56 −4.08 0.41 | 0.36 |
| I66 | 4.84 | 2.54 4.10 0.43 | 0.34 |
| Ga31 | 5.60 | −0.91 −0.02 −5.53 | 0.62 |
| Ga37 | 6.99 | −0.83 4.35 −5.41 | 0.39 |
| Ga33 | 7.00 | −0.82 −4.39 −5.38 | 0.36 |
| Ga35 | 7.58 | 5.86 −0.02 −4.80 | 0.32 |

These pairs are much closer than any of their kind in the perfect crystal: Ag–Ag at 3.31 Å.

VASP's levels round the last filled one were these, in eV.

```
 k-point     1 :       0.2300   -0.2720    0.5000
  band No.  band energies     occupation
    391       3.1076      2.00000
    392       3.1526      2.00000
    393       3.1585      2.00000
    394       3.1833      2.00000
    395       3.2898      2.00000
    396       3.3204      2.00000
    397       3.4847      0.00000
    398       5.4193      0.00000
    399       5.5269      0.00000
    400       5.6059      0.00000
    401       5.6358      0.00000
    402       5.7925      0.00000
```

The mean potential at the atoms differs from the perfect cell's so that +0.029 eV is added to each, and the perfect cell's highest filled level, 3.508 eV, is taken away. The shares are from VASP's projections on the atoms.

| Band | Level (eV) | Filling | Atoms spanned | Largest shares |
|---|---|---|---|---|
| 396 | −0.16 | 1.00 | 21.3 | Cu19 11%, Cu22 9%, Cu20 7% |
| 397 | 0.01 | 0.00 | 13.9 | Cu18 16%, Ag41 11%, Ag44 10% |

The defect, or an ion beside it, has taken one or more electrons from the host, each of which leaves a hole. The orbital that holds the hole, or part of it, spans 13.9 atoms and lies near the valence band's edge, so the hole has gone to the band. Another start for this charge left no carrier in a band, and that one counts as the defect's own state. Its cell's energy is 0.17 eV lower than this.

##### Charge 0

VASP printed this energy after each step of the relaxation, in eV, and then these last iterations.

```
   1 F= -.17466234E+04 E0= -.17466234E+04  d E =-.727595E-21  mag=     1.0000
   1 F= -.17467137E+04 E0= -.17467137E+04  d E =-.174671E+04  mag=     1.0010
   2 F= -.17467634E+04 E0= -.17467634E+04  d E =-.174676E+04  mag=     0.9997
   3 F= -.17467840E+04 E0= -.17467840E+04  d E =-.174678E+04  mag=     0.9997
   4 F= -.17468004E+04 E0= -.17468004E+04  d E =-.174680E+04  mag=     1.0011
   5 F= -.17468036E+04 E0= -.17468036E+04  d E =-.174680E+04  mag=     1.0008
   6 F= -.17468137E+04 E0= -.17468137E+04  d E =-.174681E+04  mag=     0.9994
   7 F= -.17468177E+04 E0= -.17468177E+04  d E =-.174682E+04  mag=     1.0003
   8 F= -.17468281E+04 E0= -.17468281E+04  d E =-.174683E+04  mag=     0.9999
   9 F= -.17467809E+04 E0= -.17467809E+04  d E =-.174678E+04  mag=     1.0000
  10 F= -.17468361E+04 E0= -.17468361E+04  d E =-.174684E+04  mag=     1.0000
  11 F= -.17468412E+04 E0= -.17468412E+04  d E =-.174684E+04  mag=     0.9999
  12 F= -.17468468E+04 E0= -.17468468E+04  d E =-.174685E+04  mag=     0.9999
  13 F= -.17468495E+04 E0= -.17468495E+04  d E =-.174685E+04  mag=     1.0002
  14 F= -.17468479E+04 E0= -.17468479E+04  d E =-.174685E+04  mag=     1.0002
  15 F= -.17468533E+04 E0= -.17468533E+04  d E =-.174685E+04  mag=     1.0000
   1 F= -.17468548E+04 E0= -.17468548E+04  d E =-.116390E-22  mag=     1.0000

       N       E                     dE             d eps       ncg     rms          rms(c)
...
DAV:   2    -0.174687629698E+04    0.53109E-01   -0.41981E-01  2432   0.258E+00    0.100E+00
DAV:   3    -0.174685650582E+04    0.19791E-01   -0.95134E-02  2336   0.169E+00    0.644E-01
DAV:   4    -0.174685555246E+04    0.95335E-03   -0.54462E-02  2488   0.212E+00    0.443E-01
DAV:   5    -0.174685460275E+04    0.94971E-03   -0.25696E-02  2600   0.127E+00    0.204E-01
DAV:   6    -0.174685493246E+04   -0.32971E-03   -0.56648E-03  2184   0.301E-01    0.267E-01
DAV:   7    -0.174685483741E+04    0.95054E-04   -0.62676E-04  1200   0.221E-01
   1 F= -.17468548E+04 E0= -.17468548E+04  d E =-.116390E-22  mag=     1.0000

  free  energy   TOTEN  =     -1746.85483741 eV
  energy  without entropy=    -1746.85483741  energy(sigma->0) =    -1746.85483741
```

It has 1 electron more than the nominal charges would give. It started from PET-MAD's structure, with the bonds round one or two ions bent to hold the extra charge, slightly shaken. In 17 steps F fell by 0.23 eV, E0 ended at −1746.8548 eV, and the largest force ended at 0.028 eV/Å. The cell's moment is 1.00 μB. The relaxation and the second sampling of k took 72 min of wall time on 16 CPU cores.

Its atoms are H 1, Li 2 to 5, Na 6 to 17, Cu 18 to 29, Ga 30 to 37, Ag 38 to 49 and I 50 to 97. These are the relaxed atoms nearest to the defect, and any others that moved far or hold much spin, with the moments that VASP found in their spheres.

| Atom | From the defect (Å) | Offset x, y, z (Å) | Moved (Å) | Moment (μB) |
|---|---|---|---|---|
| H1 (the defect's) | 0.00 | 0.00 0.00 0.00 |  | 0.07 |
| Cu18 | 1.60 | −1.15 0.00 −1.11 | 1.21 | 0.19 |
| Ag41 | 1.92 | 0.91 −1.69 0.04 | 0.50 | 0.08 |
| Ag44 | 1.92 | 0.90 1.70 0.04 | 0.51 | 0.08 |
| Cu19 | 3.18 | −2.02 0.01 2.45 | 0.10 | 0.00 |
| I78 | 3.23 | 3.23 0.01 0.14 | 0.36 | 0.06 |
| I65 | 3.32 | −0.71 −2.28 −2.31 | 0.17 | 0.04 |
| I77 | 3.32 | −0.71 2.29 −2.30 | 0.17 | 0.04 |
| I64 | 3.35 | −0.63 −2.21 2.44 | 0.11 | 0.02 |
| I76 | 3.36 | −0.63 2.22 2.44 | 0.12 | 0.02 |
| I54 | 3.43 | −3.42 0.01 0.24 | 0.05 | 0.01 |
| I79 | 4.44 | 2.38 0.01 −3.75 | 0.07 | 0.00 |
| I90 | 4.90 | 2.68 −4.10 0.21 | 0.32 | 0.01 |
| I66 | 4.92 | 2.68 4.12 0.21 | 0.30 | 0.01 |
| Ga31 | 5.74 | −0.85 0.01 −5.68 | 0.59 | 0.00 |
| Ga35 | 7.59 | 5.88 0.01 −4.80 | 0.42 | 0.00 |

These pairs are much closer than any of their kind in the perfect crystal: Ag–Ag at 3.38 Å.

VASP's levels round the last filled one were these, in eV.

```
 spin component 1
 k-point     1 :       0.2300   -0.2720    0.5000
  band No.  band energies     occupation
    392       3.2140      1.00000
    393       3.2245      1.00000
    394       3.2632      1.00000
    395       3.3866      1.00000
    396       3.4351      1.00000
    397       3.5904      1.00000
    398       5.4275      0.00000
    399       5.5639      0.00000
    400       5.6088      0.00000
    401       5.6280      0.00000
    402       5.7996      0.00000
    403       5.8282      0.00000
 spin component 2
 k-point     1 :       0.2300   -0.2720    0.5000
  band No.  band energies     occupation
    391       3.2183      1.00000
    392       3.2271      1.00000
    393       3.2404      1.00000
    394       3.2771      1.00000
    395       3.4047      1.00000
    396       3.4499      1.00000
    397       3.9169      0.00000
    398       5.4317      0.00000
    399       5.5670      0.00000
    400       5.6126      0.00000
    401       5.6346      0.00000
    402       5.8037      0.00000
```

The mean potential at the atoms differs from the perfect cell's so that +0.009 eV is added to each, and the perfect cell's highest filled level, 3.508 eV, is taken away. The shares are from VASP's projections on the atoms.

| Spin | Band | Level (eV) | Filling | Atoms spanned | Largest shares |
|---|---|---|---|---|---|
| up | 397 | 0.09 | 1.00 | 14.4 | Cu18 15%, Ag41 11%, Ag44 11% |
| up | 398 | 1.93 | 0.00 | 15.3 | Ga33 12%, Ga32 11%, Ga37 10% |
| down | 396 | −0.05 | 1.00 | 21 | Cu19 9%, Cu22 9%, Cu25 8% |
| down | 397 | 0.42 | 0.00 | 9.5 | Cu18 25%, Ag41 12%, Ag44 11% |

E_defect − E_perfect = −1746.8548 − (−1744.3069) = −2.548 eV.

With the second sampling of k the same atoms gave this.

```
   1 F= -.17468574E+04 E0= -.17468574E+04  d E =-.542564E-28  mag=     0.9994
```

There the difference is −1746.8574 − (−1744.3152) = −2.542 eV. The error bar is √(0.006² + 0.002²), which is rounded to 0.01 eV.

Against the pure elements, with E_F = 0, E_f = −2.548 − (−3.397) = 0.85 ± 0.01 eV. It becomes 0.85 − (0.00) = 0.85 eV when Ga-rich and 0.85 − (0.00) = 0.85 eV when Ga-poor.

##### Charge −1

VASP printed this energy after each step of the relaxation, in eV, and then these last iterations.

```
   1 F= -.17426494E+04 E0= -.17426494E+04  d E =-.466166E-14
   1 F= -.17427783E+04 E0= -.17427783E+04  d E =-.174278E+04
   2 F= -.17428086E+04 E0= -.17428086E+04  d E =-.174281E+04
   3 F= -.17428468E+04 E0= -.17428468E+04  d E =-.174285E+04
   4 F= -.17428626E+04 E0= -.17428626E+04  d E =-.174286E+04
   5 F= -.17428717E+04 E0= -.17428717E+04  d E =-.174287E+04
   6 F= -.17428758E+04 E0= -.17428758E+04  d E =-.174288E+04
   7 F= -.17428801E+04 E0= -.17428801E+04  d E =-.174288E+04
   8 F= -.17428653E+04 E0= -.17428653E+04  d E =-.174287E+04
   9 F= -.17428854E+04 E0= -.17428854E+04  d E =-.174289E+04
  10 F= -.17428896E+04 E0= -.17428896E+04  d E =-.174289E+04
  11 F= -.17428935E+04 E0= -.17428935E+04  d E =-.174289E+04
  12 F= -.17428956E+04 E0= -.17428956E+04  d E =-.174290E+04
  13 F= -.17428917E+04 E0= -.17428917E+04  d E =-.174289E+04
  14 F= -.17429017E+04 E0= -.17429017E+04  d E =-.174290E+04
  15 F= -.17429045E+04 E0= -.17429045E+04  d E =-.174290E+04
  16 F= -.17429047E+04 E0= -.17429047E+04  d E =-.174290E+04
  17 F= -.17429076E+04 E0= -.17429076E+04  d E =-.174291E+04
  18 F= -.17429035E+04 E0= -.17429035E+04  d E =-.174290E+04
  19 F= -.17429094E+04 E0= -.17429094E+04  d E =-.174291E+04
  20 F= -.17429092E+04 E0= -.17429092E+04  d E =-.174291E+04
   1 F= -.17429111E+04 E0= -.17429111E+04  d E =-.607730E-31

       N       E                     dE             d eps       ncg     rms          rms(c)
DAV:   1    -0.174295159552E+04   -0.17430E+04   -0.59327E+00   896   0.445E+00    0.292E+00
DAV:   2    -0.174292033471E+04    0.31261E-01   -0.33813E-01  1100   0.168E+00    0.948E-01
DAV:   3    -0.174290982782E+04    0.10507E-01   -0.55739E-02  1184   0.928E-01    0.578E-01
DAV:   4    -0.174291053678E+04   -0.70896E-03   -0.41748E-02  1144   0.102E+00    0.233E-01
DAV:   5    -0.174291116062E+04   -0.62384E-03   -0.15052E-02  1232   0.940E-01    0.342E-01
DAV:   6    -0.174291110920E+04    0.51424E-04   -0.14555E-03   800   0.224E-01
   1 F= -.17429111E+04 E0= -.17429111E+04  d E =-.607730E-31

  free  energy   TOTEN  =     -1742.91110920 eV
  energy  without entropy=    -1742.91110920  energy(sigma->0) =    -1742.91110920
```

It has 2 electrons more than the nominal charges would give. It started from PET-MAD's structure, slightly shaken. In 22 steps F fell by 0.26 eV, E0 ended at −1742.9111 eV, and the largest force ended at 0.045 eV/Å. Its electrons are even in number, and this run had no unpaired spins. The relaxation and the second sampling of k took 46 min of wall time on 16 CPU cores.

Its atoms are H 1, Li 2 to 5, Na 6 to 17, Cu 18 to 29, Ga 30 to 37, Ag 38 to 49 and I 50 to 97. These are the relaxed atoms nearest to the defect, and any others that moved far.

| Atom | From the defect (Å) | Offset x, y, z (Å) | Moved (Å) |
|---|---|---|---|
| H1 (the defect's) | 0.00 | 0.00 0.00 0.00 |  |
| Cu18 | 1.59 | −0.96 −0.01 −1.27 | 1.37 |
| Ag44 | 1.92 | 0.98 1.63 −0.27 | 0.57 |
| Ag41 | 1.92 | 0.98 −1.63 −0.27 | 0.55 |
| Cu19 | 2.92 | −1.99 0.01 2.14 | 0.05 |
| I64 | 3.22 | −0.63 −2.23 2.24 | 0.16 |
| I76 | 3.23 | −0.63 2.25 2.23 | 0.16 |
| I54 | 3.38 | −3.38 0.01 −0.07 | 0.03 |
| I78 | 3.44 | 3.43 0.01 −0.16 | 0.54 |
| I77 | 3.56 | −0.73 2.25 −2.67 | 0.26 |
| I65 | 3.58 | −0.73 −2.23 −2.70 | 0.28 |
| I79 | 4.67 | 2.44 0.00 −3.99 | 0.06 |
| I74 | 4.70 | 2.54 0.02 3.96 | 0.12 |
| Cu23 | 4.87 | 1.05 −2.17 4.24 | 0.06 |
| I90 | 4.89 | 2.71 −4.07 −0.04 | 0.33 |
| I66 | 4.91 | 2.71 4.10 −0.04 | 0.32 |
| Cu24 | 5.27 | 4.61 0.01 −2.54 | 0.41 |
| Ga31 | 5.95 | −0.85 −0.01 −5.89 | 0.58 |
| Ga35 | 7.69 | 5.87 0.00 −4.97 | 0.46 |

These pairs are much closer than any of their kind in the perfect crystal: Ag–Ag at 3.26 Å.

VASP's levels round the last filled one were these, in eV.

```
 k-point     1 :       0.2300   -0.2720    0.5000
  band No.  band energies     occupation
    392       3.3135      2.00000
    393       3.3278      2.00000
    394       3.3757      2.00000
    395       3.4680      2.00000
    396       3.5211      2.00000
    397       3.9489      2.00000
    398       5.4539      0.00000
    399       5.5633      0.00000
    400       5.6487      0.00000
    401       5.7097      0.00000
    402       5.7635      0.00000
    403       5.7843      0.00000
```

The mean potential at the atoms differs from the perfect cell's so that −0.008 eV is added to each, and the perfect cell's highest filled level, 3.508 eV, is taken away. The shares are from VASP's projections on the atoms.

| Band | Level (eV) | Filling | Atoms spanned | Largest shares |
|---|---|---|---|---|
| 397 | 0.43 | 1.00 | 9.5 | Cu18 24%, Ag41 12%, Ag44 12% |
| 398 | 1.94 | 0.00 | 17.5 | Ga37 10%, Ga33 10%, Ga32 9% |

VASP's potentials at the atoms were these, in eV.

```
       1 -34.2066       2 -29.1498       3 -29.1589       4 -29.1569       5 -29.1553
       6 -50.8064       7 -50.6164       8 -50.8214       9 -50.7814      10 -50.6283
      11 -50.8242      12 -50.7886      13 -50.6315      14 -50.8094      15 -50.8007
      16 -50.6186      17 -50.8202      18 -71.6571      19 -71.4990      20 -72.0116
      21 -71.6139      22 -71.6211      23 -71.9546      24 -72.0364      25 -71.5986
      26 -71.9525      27 -71.6293      28 -71.6282      29 -72.0195      30 -71.2323
      31 -71.2998      32 -71.2270      33 -71.3583      34 -71.2260      35 -71.2586
      36 -71.2327      37 -71.3545      38 -79.3291      39 -79.4740      40 -79.3709
      41 -79.0938      42 -79.4909      43 -79.3207      44 -79.0987      45 -79.4857
      46 -79.3308      47 -79.3263      48 -79.4795      49 -79.3122      50 -97.5865
      51 -97.2709      52 -97.5325      53 -97.4065      54 -97.3158      55 -97.1868
      56 -96.9064      57 -97.1733      58 -97.1561      59 -97.0879      60 -97.0239
      61 -97.1599      62 -97.6097      63 -97.3726      64 -97.3239      65 -97.0317
      66 -97.3612      67 -97.2804      68 -96.7641      69 -97.1997      70 -97.1679
      71 -97.0609      72 -97.0198      73 -97.1393      74 -97.5983      75 -97.3948
      76 -97.3317      77 -97.0722      78 -96.8756      79 -97.1617      80 -96.7799
      81 -97.1932      82 -97.1817      83 -97.0843      84 -97.0258      85 -97.2013
      86 -97.6061      87 -97.2511      88 -97.5343      89 -97.4161      90 -97.3774
      91 -97.2368      92 -96.7506      93 -97.1959      94 -97.1339      95 -97.0645
      96 -97.0379      97 -97.1317
```

The point-charge model gives −0.042 eV for the images. Beyond 5.36 Å the 74 far atoms' potentials differ from the model's by −0.029 V, with a scatter of 0.125 V. So E_corr = −0.042 − (−1)(−0.029) = −0.071 eV.

E_defect − E_perfect = −1742.9111 − (−1744.3069) = 1.396 eV.

With the second sampling of k the same atoms gave this.

```
   1 F= -.17429108E+04 E0= -.17429108E+04  d E =-.111132E-11
```

There the difference is −1742.9108 − (−1744.3152) = 1.404 eV. The error bar is √(0.009² + 0.125² + 0.002²), which is rounded to 0.13 eV.

Against the pure elements, with E_F = 0, E_f = 1.396 + (−0.071) − (−3.397) + (−1)(3.044) = 1.68 ± 0.13 eV. It becomes 1.68 − (0.00) = 1.68 eV when Ga-rich and 1.68 − (0.00) = 1.68 eV when Ga-poor.

##### Its transition levels

Its lowest states cross where E_F = (0.85 − (0.14))/1 = 0.71 eV, from +1 to 0 and E_F = (1.68 − (0.85))/1 = 0.83 eV, from 0 to −1.

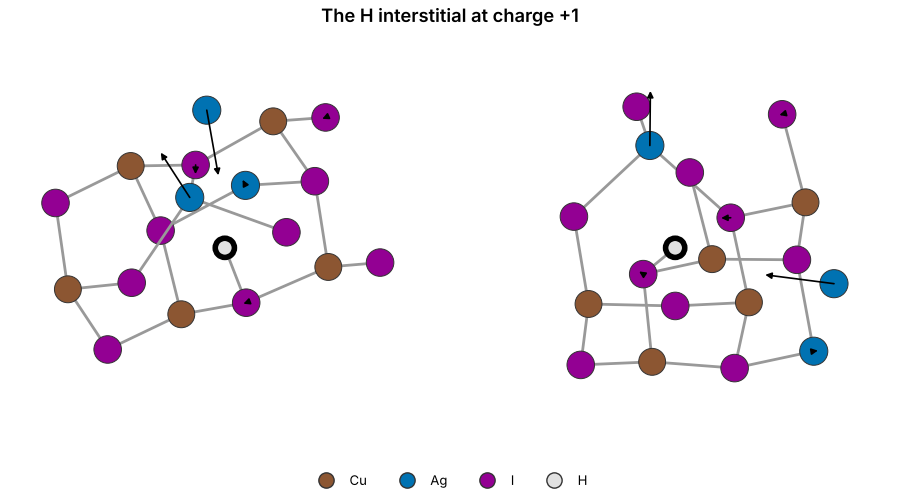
The relaxed atoms within 4.9 Å of the H interstitial at charge +1, in two views. The defect's own atom has a thick black ring. An arrow starts at an atom's new place and shows the move that brought it there, at true scale, where that is over 0.1 Å.

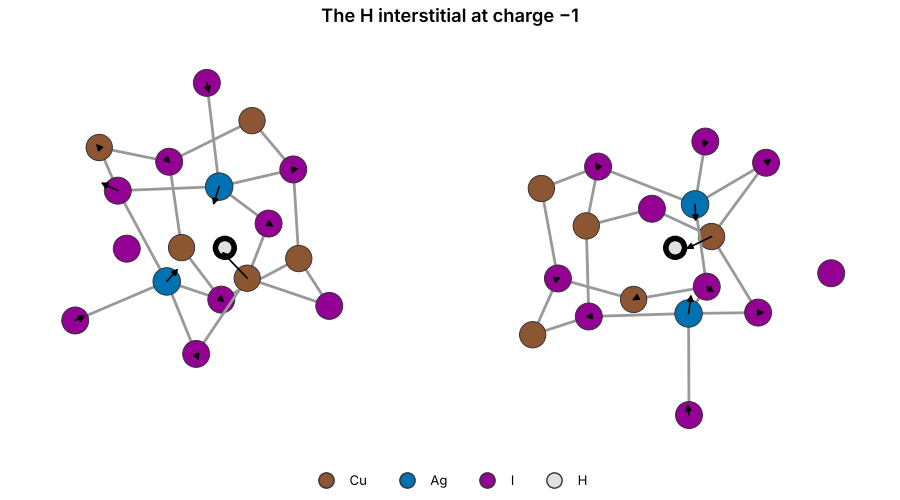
The relaxed atoms within 5.0 Å of the H interstitial at charge −1, in two views. The defect's own atom has a thick black ring. An arrow starts at an atom's new place and shows the move that brought it there, at true scale, where that is over 0.1 Å.

### All the dopants' energies

| Dopant | Charge | Ga-rich (eV) | Ga-poor (eV) | Error bar (eV) |
|---|---|---|---|---|
| Te-on-I substitute | −1 | 1.14 | 1.18 | 0.10 |
| Ca-on-Na substitute | +1 | −0.08 | −0.04 | 0.08 |
| Ca-on-Na substitute | 0 | 1.62 | 1.66 | 0.01 |
| Ca-on-Na substitute | −1 | 2.29 | 2.33 | 0.38 |
| Zn-on-Li substitute | +1 | 0.46 | 0.50 | 0.05 |
| Zn-on-Li substitute | 0 | 2.14 | 2.18 | 0.01 |
| Zn-on-Li substitute | −1 | 4.12 | 4.16 | 0.10 |
| Sr-on-Ag substitute | +1 | 0.21 | 0.29 | 0.13 |
| Sr-on-Ag substitute | 0 | 1.81 | 1.89 | 0.01 |
| Sr-on-Ag substitute | −1 | 2.29 | 2.38 | 0.24 |
| Zn-on-Cu substitute | +1 | −0.29 | −0.20 | 0.10 |
| Zn-on-Cu substitute | 0 | 1.42 | 1.51 | 0.01 |
| Zn-on-Cu substitute | −1 | 1.94 | 2.02 | 0.29 |
| Mg-on-Ga substitute | +1 | 0.08 | −0.01 | 0.06 |
| Mg-on-Ga substitute | 0 | 1.56 | 1.47 | 0.01 |
| Mg-on-Ga substitute | −1 | 2.47 | 2.38 | 0.12 |
| H interstitial | +1 | 0.14 | 0.14 | 0.08 |
| H interstitial | 0 | 0.85 | 0.85 | 0.01 |
| H interstitial | −1 | 1.68 | 1.68 | 0.13 |

These are for a Fermi level at the valence band's top. A value that stays negative at the crystal's own Fermi level means that the dopant would alloy with it, or form a compound that wasn't counted.

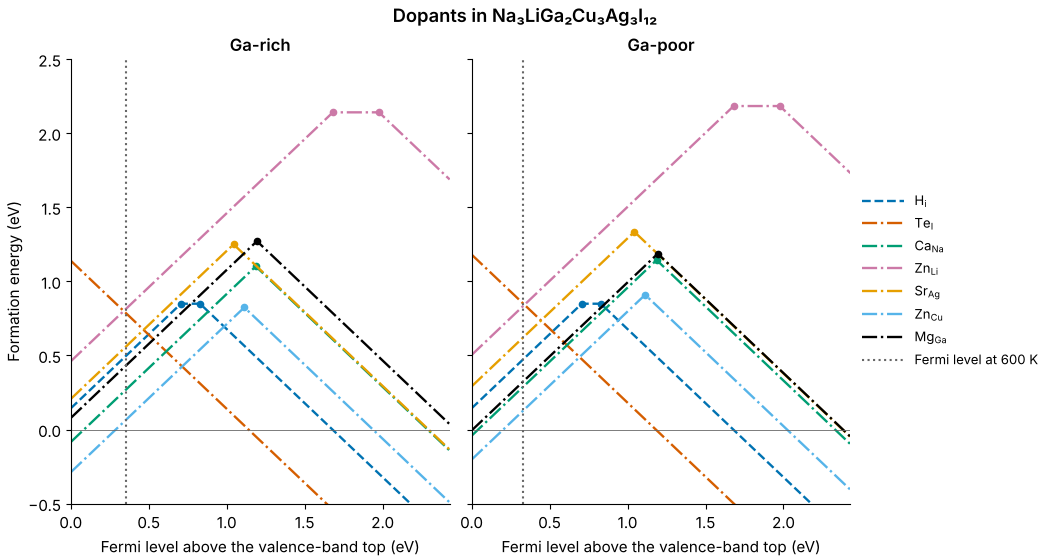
Each dopant's formation energy against the Fermi level, in the lowest of the charge states that gave an energy, under Ga-rich and Ga-poor conditions. A line's slope is the charge, and a dot is a transition level. Each dopant is as rich as its element and the binaries that were calculated allow, and its subscript is the site that it takes, or i between the sites. The dotted line is the Fermi level at which the undoped crystal is neutral at 600 K. Lines above 2.5 eV or below −0.5 eV are cut off.

| Dopant | Transition levels (eV above the valence band's top) |
|---|---|
| Te-on-I substitute | −1 throughout, of the charges tried |
| Ca-on-Na substitute | (+1/−1) at 1.19 ± 0.19 |
| Zn-on-Li substitute | (+1/0) at 1.68 ± 0.05; (0/−1) at 1.98 ± 0.09 |
| Sr-on-Ag substitute | (+1/−1) at 1.04 ± 0.14 |
| Zn-on-Cu substitute | (+1/−1) at 1.11 ± 0.15 |
| Mg-on-Ga substitute | (+1/−1) at 1.19 ± 0.07 |
| H interstitial | (+1/0) at 0.71 ± 0.08; (0/−1) at 0.83 ± 0.12 |

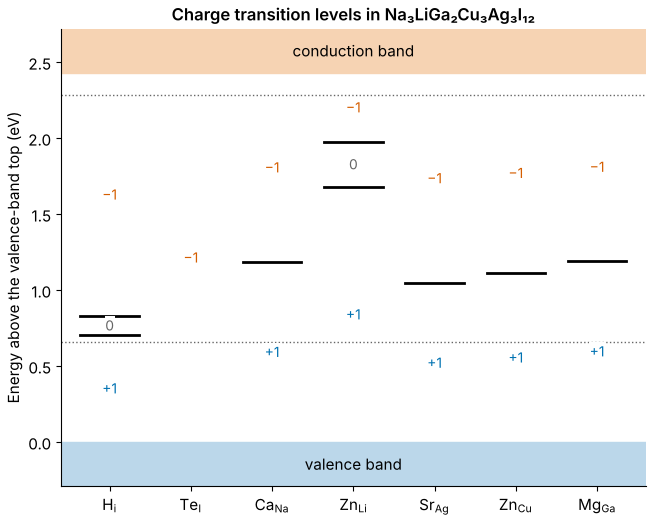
Each dopant's transition levels in the gap, as black bars, with the charge that it takes for a Fermi level between them. Only some charges were tried, so a level can be missing, most of all for a dear defect. One without a bar keeps one of those charges across the gap, and a range too narrow for a label has none. The band edges are HSE06's, and the dotted lines are those of r²SCAN+rVV10.

### What doping would give

For each dopant the neutrality of the crystal was solved again, with 1.0×10¹⁸ of its atoms per cm³ put in whether or not they would dissolve. The native defects reach equilibrium with them at 600 K, and all are then frozen and cooled to 300 K. Where native defects are cheap they take up a dopant's charge, and the carriers stay near the undoped crystal's, which has 3.1×10¹⁷ holes and under 1 electrons per cm³ when Ga-rich and 4.4×10¹⁷ holes and under 1 electrons per cm³ when Ga-poor. Electrons are taken to trap themselves, by 0.76 ± 0.09 eV with HSE06's edge, and those that have aren't counted as free.

| Dopant | Condition | Fermi level at 600 K (eV) | Commonest native defect (cm⁻³) | Fermi level at 300 K (eV) | Free holes (cm⁻³) | Free electrons (cm⁻³) | Self-trapped carriers (cm⁻³) | The sought free carrier, middle 68% of 150 draws from the error bars |
|---|---|---|---|---|---|---|---|---|
| Te-on-I substitute | Ga-rich | 0.35 | Ag-on-Ga antisite, 7.0×10²⁰ | 0.15 | 3.1×10¹⁷ | under 1 | under 1 | holes, 3.3×10¹⁴ to 5.4×10¹⁸ |
| Te-on-I substitute | Ga-poor | 0.33 | Ag-on-Ga antisite, 7.0×10²⁰ | 0.14 | 4.5×10¹⁷ | under 1 | under 1 | holes, 4.0×10¹⁴ to 6.9×10¹⁸ |
| Ca-on-Na substitute | Ga-rich | 0.35 | Ag-on-Ga antisite, 7.0×10²⁰ | 0.15 | 3.1×10¹⁷ | under 1 | under 1 | electrons, under 1 |
| Ca-on-Na substitute | Ga-poor | 0.33 | Ag-on-Ga antisite, 7.0×10²⁰ | 0.14 | 4.4×10¹⁷ | under 1 | under 1 | electrons, under 1 |
| Zn-on-Li substitute | Ga-rich | 0.35 | Ag-on-Ga antisite, 7.0×10²⁰ | 0.15 | 3.1×10¹⁷ | under 1 | under 1 | electrons, under 1 |
| Zn-on-Li substitute | Ga-poor | 0.33 | Ag-on-Ga antisite, 7.0×10²⁰ | 0.14 | 4.4×10¹⁷ | under 1 | under 1 | electrons, under 1 |
| Sr-on-Ag substitute | Ga-rich | 0.35 | Ag-on-Ga antisite, 7.0×10²⁰ | 0.15 | 3.1×10¹⁷ | under 1 | under 1 | electrons, under 1 |
| Sr-on-Ag substitute | Ga-poor | 0.33 | Ag-on-Ga antisite, 7.0×10²⁰ | 0.14 | 4.4×10¹⁷ | under 1 | under 1 | electrons, under 1 |
| Zn-on-Cu substitute | Ga-rich | 0.35 | Ag-on-Ga antisite, 7.0×10²⁰ | 0.15 | 3.1×10¹⁷ | under 1 | under 1 | electrons, under 1 |
| Zn-on-Cu substitute | Ga-poor | 0.33 | Ag-on-Ga antisite, 7.0×10²⁰ | 0.14 | 4.4×10¹⁷ | under 1 | under 1 | electrons, under 1 |
| Mg-on-Ga substitute | Ga-rich | 0.35 | Ag-on-Ga antisite, 7.0×10²⁰ | 0.15 | 3.1×10¹⁷ | under 1 | under 1 | electrons, under 1 |
| Mg-on-Ga substitute | Ga-poor | 0.33 | Ag-on-Ga antisite, 7.0×10²⁰ | 0.14 | 4.4×10¹⁷ | under 1 | under 1 | electrons, under 1 |
| H interstitial | Ga-rich | 0.35 | Ag-on-Ga antisite, 7.0×10²⁰ | 0.15 | 3.0×10¹⁷ | under 1 | under 1 | electrons, under 1 |
| H interstitial | Ga-poor | 0.33 | Ag-on-Ga antisite, 7.0×10²⁰ | 0.14 | 4.4×10¹⁷ | under 1 | under 1 | electrons, under 1 |

### Limits

Each dopant was tried on one site, from one start for each charge, and all of hydrogen's charges started from its neutral structure, with +1 also started as a proton on the one anion nearest to that. One that would rather sit elsewhere, or pair with a native defect, could compensate itself, and that wasn't tested. The error bars leave out the cell's size and the functional.

